# Simulated properties of Lu2Cr3I12F3, polymorph S3

The nominal charges in Lu2Cr3I12F3 are Lu +3, Cr +3, I -1 and F -1. A structure search gave the polymorphs and their orderings their names. “The learned potential” is the interatomic potential of that search. Our DFT code, like VASP, is a plane-wave DFT code. These logs supplement a report on the compound, whose other calculations supply the inputs that aren't derived here.

S3, an ordered state, as relaxed in r²SCAN+rVV10 with no U, in fractional coordinates:
P-1; a 10.780, b 11.867, c 12.102, α 70.9, β 75.1, γ 79.4
Lu 2i 0.919 0.630 0.919
Lu 2i 0.915 0.952 0.921
Cr 2i 0.295 0.435 0.295
Cr 2i 0.304 0.772 0.293
Cr 2i 0.504 0.832 0.500
I 2i 0.134 0.783 0.841
I 2i 0.516 0.745 0.735
I 2i 0.316 0.872 0.049
I 2i 0.500 0.097 0.737
I 2i 0.304 0.497 0.053
I 2i 0.479 0.585 0.251
I 2i 0.120 0.625 0.328
I 2i 0.698 0.653 0.467
I 2i 0.687 0.306 0.470
I 2i 0.680 0.987 0.454
I 2i 0.109 0.947 0.335
I 2i 0.096 0.301 0.338
F 2i 0.828 0.789 0.968
F 2i 0.940 0.524 0.095
F 2i 0.944 0.931 0.096
Lu has 6 I/F at 2.13–3.00 Å; Cr has 6 I at 2.71–2.78 Å.
By those neighbours, the Lu polyhedra share edges with one another and form chains; the Cr polyhedra share edges with one another and form chains. All the bonds between cations and anions together form sheets.

A calculation below may use another cell or other axes, or relax the structure again.

## Magnetism of Lu2Cr3I12F3, polymorph S3

These runs look for the magnetic ground state. They fix a Hubbard U, try several fillings of the open shells, and go on to compare spin orders where there are any to compare.

Starting structure, polymorph S3, as r²SCAN+rVV10 relaxed it
atoms  volume (Å³ an atom)
40     35.125

Our DFT code, linear response in r²SCAN+U, polymorph S3, in a first state, with U in = Cr 4.0 eV, cell repeated 1×1×1
Crystal: 40 atoms, lattice volume = 1404.984 Å³
Cr (atom 6 and its equivalents): n₀ = 4.6649, χ₀ = -0.3407 eV⁻¹, χ = -0.1482 eV⁻¹, U = 3.810 eV
Cr (atom 7 and its equivalents): n₀ = 4.6613, χ₀ = -0.3419 eV⁻¹, χ = -0.1485 eV⁻¹, U = 3.811 eV
Cr (atom 8 and its equivalents): n₀ = 4.6765, χ₀ = -0.3385 eV⁻¹, χ = -0.1474 eV⁻¹, U = 3.828 eV

Our DFT code, linear response in r²SCAN+U, polymorph S3, in the lowest state of the search below, with U in = Cr 3.82 eV, cell repeated 1×1×1
Crystal: 40 atoms, lattice volume = 1404.984 Å³
Cr (atom 6 and its equivalents): n₀ = 4.6648, χ₀ = -0.3468 eV⁻¹, χ = -0.1497 eV⁻¹, U = 3.794 eV
Cr (atom 7 and its equivalents): n₀ = 4.6612, χ₀ = -0.3481 eV⁻¹, χ = -0.1497 eV⁻¹, U = 3.807 eV
Cr (atom 8 and its equivalents): n₀ = 4.6765, χ₀ = -0.3446 eV⁻¹, χ = -0.1490 eV⁻¹, U = 3.811 eV

U by element, polymorph S3. The U used comes from the state before the last search, as the mean over that element's sites, and the last column is how far it moves when recalculated in that search's lowest state
element  U used (eV)  from             change (eV)
Cr       3.82         linear response  -0.02

Occupation-matrix control in r²SCAN+U, polymorph S3, Cr with 3 electrons: 12 of 12 starts converged, and the lowest 11 end within 1 meV an ion of each other
above lowest (eV an ion)  gap (eV)  moments (μB)
0.0000                    1.03      Cr |m| 3.50 to 3.51 I |m| 0.02 to 0.19

Our DFT code, U-ramping in r²SCAN+U, polymorph S3 (some columns)
ramp step   1: up U = 0.0000 eV  F+E_penalty+E_count = -264845.49138806 eV  (n_scf = 23, accepted)
ramp step   2: up U = 0.2500 eV  F+E_penalty+E_count = -264844.65507162 eV  (n_scf = 12, accepted)
ramp step   3: up U = 0.5000 eV  F+E_penalty+E_count = -264843.82807520 eV  (n_scf = 12, accepted)
ramp step   4: up U = 1.0000 eV  F+E_penalty+E_count = -264842.20308039 eV  (n_scf = 13, accepted)
ramp step   5: up U = 1.5000 eV  F+E_penalty+E_count = -264840.61876788 eV  (n_scf = 13, accepted)
ramp step   6: up U = 2.2500 eV  F+E_penalty+E_count = -264838.32443726 eV  (n_scf = 14, accepted)
ramp step   7: up U = 3.0000 eV  F+E_penalty+E_count = -264836.13635614 eV  (n_scf = 14, accepted)
ramp step   8: up U = 3.7500 eV  F+E_penalty+E_count = -264834.06078261 eV  (n_scf = 14, accepted)
ramp step   9: up U = 3.8200 eV  F+E_penalty+E_count = -264833.87291932 eV  (n_scf = 10, accepted)

The routes to the ground state at that U, polymorph S3. Each is named for its start, which the run is free to leave. The fillings tried have the nominal charge's count of electrons, or one within an electron of it. Where none of them beat the state that the search began with, an element's lowest filling is that state's
route                          E (eV)         gap (eV)  moments (μB)
lowest of all                  -264833.87292  1.032     Cr +3.50,+3.51,+3.50,+3.50,+3.51,+3.50 I |m| 0.02 to 0.19
each element's lowest filling  -264833.87292  1.032     Cr +3.50,+3.51,+3.50,+3.50,+3.51,+3.50 I |m| 0.02 to 0.19
Our code's search              -264833.87292  1.032     Cr +3.50,+3.51,+3.50,+3.50,+3.51,+3.50 I |m| 0.02 to 0.19
U-ramping                      -264833.87292  1.032     Cr +3.50,+3.51,+3.50,+3.50,+3.51,+3.50 I |m| 0.02 to 0.19

The state that goes on, after relaxation of the cell and atoms in r²SCAN+U+D4, polymorph S3
state      atoms  volume (Å³ an atom)  space group  E (eV)         gap (eV)  moments (μB)
filling 1  40     36.227               P-1          -264838.24571  0.835     Cr +3.59,+3.60,+3.58,+3.58,+3.60,+3.59 I |m| 0.02 to 0.21

The primitive cell to which the supercells and wavevectors below refer, and its spins, polymorph S3
a =  10.8844   0.0007  -0.0525  (Å; length 10.885)
b =   2.2243  11.7011   0.0008  (Å; length 11.911)
c =   3.1507   3.4109  11.3661  (Å; length 12.278)
element  fractional position   moment (μB)
Cr       0.2940 0.4349 0.2931  +3.59
Cr       0.3012 0.7744 0.2905  +3.60
Cr       0.5032 0.8316 0.4999  +3.58
Cr       0.4971 0.1690 0.4998  +3.58
Cr       0.6991 0.2262 0.7094  +3.60
Cr       0.7063 0.5657 0.7067  +3.59

Collinear spin orders in r²SCAN+U, polymorph S3: the lowest 14 of 29, each against parallel spins in its own supercell (rows of the matrix on the primitive cell)
supercell    spins         above parallel (meV a primitive cell)  gap (eV)
100/010/002  uuuuuudddddd  -10.633                                0.90
101/010/002  uuuuuudddddd  -10.427                                0.92
200/010/001  uuuuuudddddd  -0.368                                 0.86
110/020/001  uuuuuudddddd  43.513                                 0.98
110/020/001  udduudduuddu  72.316                                 0.95
100/010/001  uuuuud        75.991                                 0.87
110/020/001  uuuduudddudd  78.214                                 0.99
110/020/001  uuudddddduuu  83.952                                 0.95
110/020/001  uududddduduu  87.553                                 1.00
100/010/001  uuuudd        88.204                                 0.97
100/010/001  uuuddu        115.507                                0.96
100/010/001  udduud        116.495                                1.03
100/010/001  uuuduu        116.705                                0.89
100/010/001  uuuddd        119.000                                1.04

The order that is called the lowest from here on, polymorph S3
uuuuuudddddd in 100/010/002

Heisenberg fit, E = −Σ J s·s′ over pairs of unit spins within 8.0 Å, polymorph S3: 29 orders, rms energy 134.854 meV, rms miss of an order that is left out 7.481 meV
pair   distance (Å)  pairs a cell  J (meV)         error (meV)
Cr–Cr  4.01–4.01     1             16.514          1.020
Cr–Cr  4.05–4.06     6             16.600          0.292
Cr–Cr  6.89–6.89     2             1.445           0.557
Cr–Cr  6.95–6.95     4             1.806           0.395
Cr–Cr  6.97–6.97     2             1.565           0.576
Cr–Cr  7.13–7.13     2             0.927           0.482
Cr–Cr  7.32–7.32     1             -0.165          0.672
Cr–Cr  7.36–7.36     1             -0.713          0.674
Cr–Cr  7.44–7.44     2             0.133           0.417
Cr–Cr  7.86–7.86     2             -0.109          0.390
Cr–Cr  7.91–7.91     1             not determined

Our DFT code, HSE06, polymorph S3, the lowest order, run in supercell 100/010/002
Crystal: 80 atoms, lattice volume = 2898.145 Å³
Magnetization: 0.0000 μB (634.0000 up, 634.0000 down)
Absolute magnetization: 49.4850 μB (∫|ρ↑−ρ↓|, with the PAW one-centre terms)
E sigma→0 (E₀):  -529002.914950 eV

Our DFT code, HSE06, polymorph S3, a rival (uuuuuu in 100/010/001), run in supercell 100/010/002
Crystal: 80 atoms, lattice volume = 2898.145 Å³
Magnetization: 36.0000 μB (652.0000 up, 616.0000 down)
Absolute magnetization: 49.4861 μB (∫|ρ↑−ρ↓|, with the PAW one-centre terms)
E sigma→0 (E₀):  -529002.906190 eV

Classical Monte Carlo on the fitted couplings, without anisotropy, polymorph S3. Those that aren't determined keep the damped fit's own values. The order parameter m is the root of the spins' share in their strongest wavevector, and the other columns are the largest cell's. χ is from the net moment's mean square with nothing subtracted, so in a cell with a net moment it grows with the cell
T (K)  m, 384 spins  m, 1296 spins  m, 3840 spins  C (k_B a spin)  χ (μB/T a spin)  net moment / saturation  wavevector
4.69   0.874         0.900          0.900          1.09            0.939            0.018                    0.5 0 0.5
5.8    0.855         0.866          0.863          0.86            1.3              0.024                    0.5 0 0.5
7.7    0.683         0.804          0.793          1.10            1.6              0.031                    0.5 0 0.5
10     0.675         0.753          0.694          1.07            1.88             0.038                    0.5 0 0.5
12.6   0.661         0.683          0.684          0.90            1.23             0.034                    0.5 0 0.5
16.8   0.532         0.456          0.398          0.99            1.59             0.045                    0.5 0 0.5
20.7   0.485         0.418          0.295          0.98            1.49             0.050                    0.5 0 0.375
27.5   0.448         0.336          0.250          0.91            1.77             0.062                    0.5 0 0.375

Peaks in that Monte Carlo, polymorph S3
spins  peak of m's variance (K)  maximum of smoothed C (K)  its height (k_B a spin)
384    12.56                     77                         1.17
1296   13.66                     31.7                       1.25
3840   14.58                     7.7                        1.13
peak of m's variance for 8 sets of couplings drawn from the fit's errors, each cooled through half as many temperatures, 384 spins (K): 50.92, 24.7, 13.42, 32.61, 12.03, 9.03, 14.32, 13.74
their standard deviation (K): 14.25
m at the lowest temperature (2 K), from the smallest cell to the largest: 0.944, 0.944, 0.940
the largest cell's strongest wavevector at the 21 temperatures below the peak: 0.5 0 0.5 at 21
its highest m there: 0.940

The lowest order after its own relaxation in r²SCAN+U+D4, polymorph S3. A supercell has its own k-mesh, so this energy doesn't compare with the primitive cell's
state         atoms  volume (Å³ an atom)  space group  E (eV)        gap (eV)  moments (μB)
lowest order  80     36.227               P-1          -529676.5133  0.896     Cr |m| 3.58 to 3.60 I |m| 0.01 to 0.21



Our DFT code, the lowest of the runs with spin–orbit coupling, polymorph S3. Fully relativistic potentials give this energy a zero of its own.
r²SCAN+U gives a shell that isn't half full too little orbital moment, in an f shell by several times, so its orbital and total moments here are unreliable
Magnetization: |M| = 0.0000 μB,  M = (+0.0000, -0.0000, -0.0000) μB
E sigma→0 (E₀):  -528881.325925 eV
--- Hubbard shell moments (per corrected site; Tr N in electrons; μ in μ_B) ---
  shell 0 (Cr): Tr N=4.6385  μ_S=(+3.4630, +0.9442, -1.3726)  μ_L=(+0.0342, +0.0052, -0.0137)  μ=(+3.4972, +0.9494, -1.3863)
  shell 1 (Cr): Tr N=4.6377  μ_S=(+3.4740, +0.9495, -1.3757)  μ_L=(+0.0398, +0.0139, -0.0152)  μ=(+3.5139, +0.9634, -1.3909)
  shell 2 (Cr): Tr N=4.6475  μ_S=(+3.4580, +0.9441, -1.3713)  μ_L=(+0.0355, +0.0084, -0.0157)  μ=(+3.4935, +0.9525, -1.3871)
  shell 3 (Cr): Tr N=4.6475  μ_S=(+3.4581, +0.9441, -1.3714)  μ_L=(+0.0355, +0.0084, -0.0157)  μ=(+3.4936, +0.9525, -1.3871)
  shell 4 (Cr): Tr N=4.6377  μ_S=(+3.4741, +0.9496, -1.3758)  μ_L=(+0.0398, +0.0139, -0.0152)  μ=(+3.5140, +0.9634, -1.3909)
  (the other shells' lines are left out)

Our DFT code, high-frequency dielectric response in HSE06, polymorph S3
The run gave no tensor, so it sets no share of exact exchange, and the final method is HSE06+D4.

On the structure relaxed in HSE06+D4, polymorph S3 (80 atoms, P-1, 33.84 Å³ an atom). The gaps are between the points of a coarse k-mesh, and so are upper limits
method and order          E (eV)         gap (eV)  net moment (μB)  moments (μB)
HSE06+D4, lowest order    -529024.21817  2.101     0.0              Cr |m| 3.13 to 3.15
HSE06+D4, parallel spins  -529024.21024  2.044     36.0             Cr |m| 3.13 to 3.14

The lowest order's own cell after that relaxation, and its moments over 0.3 μB, polymorph S3
a =  10.5394   0.0405   0.0524  (Å; length 10.540)
b =   2.1965  11.5734  -0.0010  (Å; length 11.780)
c =   4.1467  -4.8525  22.2366  (Å; length 23.135)
element  fractional position   moment (μB)
Cr       0.2952 0.5837 0.1486  +3.13
Cr       0.3071 0.9169 0.1468  +3.15
Cr       0.5051 0.0824 0.2498  +3.13
Cr       0.4952 0.4181 0.2501  +3.13
Cr       0.6932 0.5835 0.3531  +3.15
Cr       0.7051 0.9168 0.3513  +3.13
Cr       0.2952 0.0837 0.6486  -3.13
Cr       0.3071 0.4169 0.6468  -3.15
Cr       0.5051 0.5824 0.7499  -3.13
Cr       0.4952 0.9181 0.7501  -3.13
Cr       0.6932 0.0835 0.8531  -3.15
Cr       0.7051 0.4168 0.8513  -3.13

### Limits

An order is the lowest only among the collinear ones that were tried, and on the one state of the open shells that they started from. Any temperature is for classical spins with fitted couplings. For an open f shell that isn't half filled, those leave out the shell's large anisotropy, and the temperature is no prediction.

## Charges and bonding of Lu2Cr3I12F3 in polymorph S3

It is one ordered structure, in space group P-1.

Bader's analysis divides space at the surfaces across which the electron density has no gradient, so that each nucleus has a basin. The basins were found in the density of all electrons, rebuilt from the projector-augmented waves, with the weights of Yu and Trinkle in critic2. The smooth valence density was then added up in them, since a grid can't resolve the cusps at the nuclei.

The cell has 40 atoms, and these vectors in Å, which fix the axes x, y and z and all fractional coordinates: a₁ = (10.7795, -0.0069, -0.0318); a₂ = (2.1948, 11.6624, 0.0283); a₃ = (3.1387, 3.4207, 11.1757). The density is that of r²SCAN+rVV10 in VASP at 600 eV, on a 2×2×2 mesh of k-points, and is tabulated on a grid of 180×200×216 points. A Hubbard U − J of 2 eV on the d shell of Cr is added, as calculated in VASP for this composition, chosen within the range tried to match HSE06's moment, and the structure is kept as it was relaxed, without a U and with the relaxation's own spins. The spins are in the lowest collinear order that was found for a cell of 40 atoms, with all parallel.

```
       N       E                     dE             d eps       ncg     rms          rms(c)
DAV:   1     0.903104513110E+04    0.90310E+04   -0.11906E+05 13016   0.327E+03
DAV:   2     0.307202462856E+04   -0.59590E+04   -0.52375E+04 10680   0.150E+03
DAV:   3     0.957576652736E+02   -0.29763E+04   -0.28306E+04 13056   0.734E+02
DAV:   4    -0.775846637467E+03   -0.87160E+03   -0.81603E+03 15136   0.419E+02
DAV:   5    -0.969834534817E+03   -0.19399E+03   -0.18655E+03 15440   0.254E+02
DAV:   6    -0.998793765685E+03   -0.28959E+02   -0.27924E+02 15576   0.748E+01    0.516E+01
DAV:   7    -0.894499709144E+03    0.10429E+03   -0.17779E+02 14320   0.887E+01    0.299E+01
DAV:   8    -0.899353301105E+03   -0.48536E+01   -0.47812E+01 15304   0.387E+01    0.219E+01
DAV:   9    -0.901068077166E+03   -0.17148E+01   -0.16888E+01 14992   0.318E+01    0.137E+01
DAV:  10    -0.901933246472E+03   -0.86517E+00   -0.92435E+00 15336   0.175E+01    0.795E+00
DAV:  11    -0.902253004461E+03   -0.31976E+00   -0.34007E+00 13656   0.149E+01    0.517E+00
DAV:  12    -0.902267191670E+03   -0.14187E-01   -0.15902E+00 14208   0.136E+01    0.197E+00
DAV:  13    -0.902398655905E+03   -0.13146E+00   -0.12476E+00 14112   0.625E+00    0.172E+00
DAV:  14    -0.902418419191E+03   -0.19763E-01   -0.37169E-01 15312   0.245E+00    0.175E+00
DAV:  15    -0.902442920124E+03   -0.24501E-01   -0.83563E-02 14368   0.166E+00    0.209E+00
DAV:  16    -0.902406241981E+03    0.36678E-01   -0.48590E-02 12936   0.226E+00    0.107E+00
DAV:  17    -0.902425301764E+03   -0.19060E-01   -0.27547E-01 13088   0.325E+00    0.109E+00
DAV:  18    -0.902420367819E+03    0.49339E-02   -0.12376E-01 12488   0.208E+00    0.994E-01
DAV:  19    -0.902411611499E+03    0.87563E-02   -0.40253E-02 13944   0.105E+00    0.624E-01
DAV:  20    -0.902409297691E+03    0.23138E-02   -0.33588E-02 13784   0.104E+00    0.283E-01
DAV:  21    -0.902410854699E+03   -0.15570E-02   -0.21208E-02 13040   0.705E-01    0.131E-01
DAV:  22    -0.902411212558E+03   -0.35786E-03   -0.22571E-03 12840   0.497E-01    0.141E-01
DAV:  23    -0.902410785437E+03    0.42712E-03   -0.17134E-03 12232   0.256E-01    0.717E-02
DAV:  24    -0.902410863263E+03   -0.77826E-04   -0.15181E-03 13472   0.193E-01    0.507E-02
DAV:  25    -0.902410773005E+03    0.90258E-04   -0.63098E-04 11528   0.191E-01    0.286E-02
DAV:  26    -0.902410908546E+03   -0.13554E-03   -0.23326E-04  9320   0.969E-02    0.437E-02
DAV:  27    -0.902410909300E+03   -0.75457E-06   -0.19079E-04  9184   0.642E-02    0.533E-02
DAV:  28    -0.902410868025E+03    0.41275E-04   -0.69224E-05  7912   0.596E-02    0.412E-02
DAV:  29    -0.902410823688E+03    0.44337E-04   -0.11873E-04  7872   0.953E-02    0.114E-02
DAV:  30    -0.902410829694E+03   -0.60059E-05   -0.16682E-04  8208   0.490E-02    0.200E-02
DAV:  31    -0.902410829944E+03   -0.24958E-06   -0.17613E-05  6568   0.423E-02
   1 F= -.90241083E+03 E0= -.90241083E+03  d E =-.346322E-11  mag=    18.0000
```

This is critic2's table, with the atoms in order of atomic number. Volumes are in bohr³, each of 0.14818 Å³. The last column has the valence electrons in each basin, and the columns cp, ncp and mult, which label the sites, aren't used. Nor are Pop and Lap, the sums of the whole density and its Laplacian, which the cusps spoil.

```
* Integrated atomic properties
# Integrable properties 1 to 4
# Id   cp   ncp   Name  Z   mult     Volume            Pop             Lap          electrons
  1    1    1      F    9   --   1.58732511E+02  9.89727480E+00 -5.62406571E-01  7.79972367E+00
  2    2    1      F    9   --   1.58732511E+02  9.89727480E+00 -5.62406571E-01  7.79972367E+00
  3    3    2      F    9   --   1.45306134E+02  9.76816426E+00 -4.00289609E-02  7.78986522E+00
  4    4    3      F    9   --   1.43219733E+02  9.82050791E+00 -7.84044512E-01  7.79094901E+00
  5    5    2      F    9   --   1.45306134E+02  9.76816426E+00 -4.00289650E-02  7.78986522E+00
  6    6    3      F    9   --   1.43219733E+02  9.82050791E+00 -7.84044512E-01  7.79094901E+00
  7    7    4      Cr   24  --   7.74020234E+01  2.42376929E+01  2.24182292E+00  1.27115046E+01
  8    8    5      Cr   24  --   7.77174668E+01  2.22068831E+01  1.26424955E+00  1.27108966E+01
  9    9    6      Cr   24  --   7.69771576E+01  2.22538278E+01  6.45213290E-01  1.27201184E+01
  10   10   6      Cr   24  --   7.69771576E+01  2.22538278E+01  6.45213290E-01  1.27201184E+01
  11   11   5      Cr   24  --   7.77174668E+01  2.22068831E+01  1.26424955E+00  1.27108966E+01
  12   12   4      Cr   24  --   7.74020234E+01  2.42376929E+01  2.24182292E+00  1.27115046E+01
  13   13   7      I    53  --   3.28226928E+02  5.20549548E+01 -1.32226643E-01  7.62028987E+00
  14   14   8      I    53  --   2.98663671E+02  6.13154581E+01  1.48644319E+01  7.42355716E+00
  15   15   9      I    53  --   3.50084662E+02  5.20464432E+01  7.28219207E-01  7.54838217E+00
  16   16   10     I    53  --   3.28494918E+02  5.19315552E+01 -8.40496760E+00  7.43029156E+00
  17   17   11     I    53  --   3.22742085E+02  5.18468229E+01 -1.75936871E+00  7.54077193E+00
  18   18   7      I    53  --   3.28226928E+02  5.20549548E+01 -1.32226643E-01  7.62028987E+00
  19   19   9      I    53  --   3.50084662E+02  5.20464432E+01  7.28219220E-01  7.54838217E+00
  20   20   8      I    53  --   2.98663671E+02  6.13154581E+01  1.48644319E+01  7.42355716E+00
  21   21   11     I    53  --   3.22742085E+02  5.18468229E+01 -1.75936871E+00  7.54077193E+00
  22   22   10     I    53  --   3.28494918E+02  5.19315552E+01 -8.40496760E+00  7.43029156E+00
  23   23   12     I    53  --   3.16718932E+02  5.60225724E+01 -8.28883089E+00  7.42369298E+00
  24   24   13     I    53  --   3.31502881E+02  5.24733320E+01 -4.69225737E+00  7.42714324E+00
  25   25   14     I    53  --   3.36071289E+02  5.17078652E+01 -4.99776190E-01  7.42455117E+00
  26   26   15     I    53  --   3.00184340E+02  5.18511722E+01  2.81984125E+00  7.42548153E+00
  27   27   16     I    53  --   2.95857285E+02  5.17099900E+01 -2.51968375E+00  7.41586849E+00
  28   28   16     I    53  --   2.95857285E+02  5.17099900E+01 -2.51968375E+00  7.41586849E+00
  29   29   17     I    53  --   3.32194182E+02  5.17606551E+01  2.50194314E-01  7.54908645E+00
  30   30   17     I    53  --   3.32194182E+02  5.17606551E+01  2.50194313E-01  7.54908645E+00
  31   31   18     I    53  --   3.28638169E+02  5.21676036E+01  3.41546183E+00  7.54757419E+00
  32   32   18     I    53  --   3.28638169E+02  5.21676036E+01  3.41546183E+00  7.54757419E+00
  33   33   13     I    53  --   3.31502881E+02  5.24733320E+01 -4.69225737E+00  7.42714324E+00
  34   34   12     I    53  --   3.16718932E+02  5.60225724E+01 -8.28883089E+00  7.42369298E+00
  35   35   14     I    53  --   3.36071289E+02  5.17078652E+01 -4.99776186E-01  7.42455117E+00
  36   36   15     I    53  --   3.00184340E+02  5.18511722E+01  2.81984125E+00  7.42548153E+00
  37   37   19     Lu   71  --   9.59988756E+01  6.63415971E+01 -1.65745202E-01  2.28530440E+01
  38   38   20     Lu   71  --   9.59191377E+01  6.71813763E+01  1.61990209E+00  2.28472074E+01
  39   39   20     Lu   71  --   9.59191377E+01  6.71813763E+01  1.61990209E+00  2.28472074E+01
  40   40   19     Lu   71  --   9.59988756E+01  6.63415971E+01 -1.65745202E-01  2.28530440E+01
------------------------------------------------------------------------------------------------
  Sum                            9.48130476E+03  1.73719150E+03  4.03491962E-11  3.93999999E+02
```

critic2 took 25.6 s, reading the grids included, with 16 threads (AMD EPYC).

The basins hold 394.000 of the cell's 394 valence electrons, and fill 1404.98 of its 1404.98 Å³. An atom's charge is the valence count that the calculation gives it, less the electrons N in its basin. Its radius is that of a sphere of the basin's volume.

The moments are sums of VASP's spin density in soft-edged spheres round the atoms, as large as can be without overlapping (radii Cr 1.23 Å). They miss the spin between the spheres, so they can lie below VASP's projected moments.

| Site | Atoms | Fractional position | Valence | N | Charge (e) | Volume (Å³) | Radius (Å) | Moment in a sphere (μB) |
| --- | --- | --- | --- | --- | --- | --- | --- | --- |
| Lu1 | 2 | 0.919 0.630 0.919 | 25 | 22.853 | +2.147 | 14.23 | 1.50 | 0.00, 0.00 |
| Lu2 | 2 | 0.915 0.952 0.921 | 25 | 22.847 | +2.153 | 14.21 | 1.50 | 0.00, 0.00 |
| Cr1 | 2 | 0.295 0.435 0.295 | 14 | 12.711 | +1.289 | 11.47 | 1.40 | +3.15, +3.15 |
| Cr2 | 2 | 0.304 0.772 0.293 | 14 | 12.711 | +1.289 | 11.52 | 1.40 | +3.16, +3.16 |
| Cr3 | 2 | 0.504 0.832 0.500 | 14 | 12.720 | +1.280 | 11.41 | 1.40 | +3.15, +3.15 |
| I1 | 2 | 0.134 0.783 0.841 | 7 | 7.620 | -0.620 | 48.64 | 2.26 | -0.01, -0.01 |
| I2 | 2 | 0.516 0.745 0.735 | 7 | 7.424 | -0.424 | 44.26 | 2.19 | -0.09, -0.09 |
| I3 | 2 | 0.316 0.872 0.049 | 7 | 7.548 | -0.548 | 51.88 | 2.31 | -0.04, -0.04 |
| I4 | 2 | 0.500 0.097 0.737 | 7 | 7.430 | -0.430 | 48.68 | 2.27 | -0.09, -0.09 |
| I5 | 2 | 0.304 0.497 0.053 | 7 | 7.541 | -0.541 | 47.83 | 2.25 | -0.04, -0.04 |
| I6 | 2 | 0.479 0.585 0.251 | 7 | 7.424 | -0.424 | 46.93 | 2.24 | -0.09, -0.09 |
| I7 | 2 | 0.120 0.625 0.328 | 7 | 7.427 | -0.427 | 49.12 | 2.27 | -0.08, -0.08 |
| I8 | 2 | 0.698 0.653 0.467 | 7 | 7.425 | -0.425 | 49.80 | 2.28 | -0.09, -0.09 |
| I9 | 2 | 0.687 0.306 0.470 | 7 | 7.426 | -0.426 | 44.48 | 2.20 | -0.09, -0.09 |
| I10 | 2 | 0.680 0.987 0.454 | 7 | 7.416 | -0.416 | 43.84 | 2.19 | -0.09, -0.09 |
| I11 | 2 | 0.109 0.947 0.335 | 7 | 7.549 | -0.549 | 49.23 | 2.27 | -0.04, -0.04 |
| I12 | 2 | 0.096 0.301 0.338 | 7 | 7.548 | -0.548 | 48.70 | 2.27 | -0.04, -0.04 |
| F1 | 2 | 0.828 0.789 0.968 | 7 | 7.800 | -0.800 | 23.52 | 1.78 | 0.00, 0.00 |
| F2 | 2 | 0.940 0.524 0.095 | 7 | 7.790 | -0.790 | 21.53 | 1.73 | 0.00, 0.00 |
| F3 | 2 | 0.944 0.931 0.096 | 7 | 7.791 | -0.791 | 21.22 | 1.72 | 0.00, 0.00 |

For an error bar the charges were found again in r²SCAN+U with lighter settings: 500 eV, a 1×1×1 mesh, a grid of 150×180×180 points and no rVV10.

```
* Integrated atomic properties
# Integrable properties 1 to 4
# Id   cp   ncp   Name  Z   mult     Volume            Pop             Lap          electrons
  1    1    1      F    9   --   1.58231509E+02  9.84649029E+00  3.09093730E-01  7.79974489E+00
  2    2    1      F    9   --   1.58231509E+02  9.84649029E+00  3.09093729E-01  7.79974489E+00
  3    3    2      F    9   --   1.45364722E+02  9.82935265E+00  1.65988110E-01  7.78942154E+00
  4    4    3      F    9   --   1.43801283E+02  9.73287730E+00 -5.54291879E+00  7.79115451E+00
  5    5    2      F    9   --   1.45364722E+02  9.82935265E+00  1.65988107E-01  7.78942154E+00
  6    6    3      F    9   --   1.43801283E+02  9.73287730E+00 -5.54291879E+00  7.79115451E+00
  7    7    4      Cr   24  --   7.71020338E+01  2.19807659E+01  3.88785580E-02  1.27011062E+01
  8    8    5      Cr   24  --   7.73923483E+01  2.18005993E+01 -3.49030127E-01  1.26991693E+01
  9    9    6      Cr   24  --   7.66725219E+01  2.19962222E+01 -1.57164195E-01  1.27095390E+01
  10   10   6      Cr   24  --   7.66725219E+01  2.19962222E+01 -1.57164195E-01  1.27095390E+01
  11   11   5      Cr   24  --   7.73923483E+01  2.18005993E+01 -3.49030127E-01  1.26991693E+01
  12   12   4      Cr   24  --   7.71020338E+01  2.19807659E+01  3.88785580E-02  1.27011062E+01
  13   13   7      I    53  --   3.27763287E+02  5.26869295E+01  2.93450675E-01  7.61917111E+00
  14   14   8      I    53  --   2.98702156E+02  5.13603189E+01 -8.56554436E-01  7.42723726E+00
  15   15   9      I    53  --   3.48798143E+02  5.21522213E+01 -2.20751371E+00  7.55110505E+00
  16   16   10     I    53  --   3.28132048E+02  5.18821804E+01 -3.00024225E-01  7.43441528E+00
  17   17   11     I    53  --   3.22009328E+02  5.12728881E+01  2.07603622E+00  7.54368545E+00
  18   18   7      I    53  --   3.27763287E+02  5.26869295E+01  2.93450675E-01  7.61917111E+00
  19   19   9      I    53  --   3.48798143E+02  5.21522213E+01 -2.20751371E+00  7.55110505E+00
  20   20   8      I    53  --   2.98702156E+02  5.13603189E+01 -8.56554435E-01  7.42723726E+00
  21   21   11     I    53  --   3.22009328E+02  5.12728881E+01  2.07603622E+00  7.54368545E+00
  22   22   10     I    53  --   3.28132048E+02  5.18821804E+01 -3.00024226E-01  7.43441528E+00
  23   23   12     I    53  --   3.16872179E+02  5.23490265E+01  1.58678545E+00  7.42919462E+00
  24   24   13     I    53  --   3.31989426E+02  5.22481360E+01  1.22699884E+00  7.43128078E+00
  25   25   14     I    53  --   3.35546925E+02  5.16422104E+01 -2.43297826E+00  7.42798308E+00
  26   26   15     I    53  --   3.00002051E+02  5.25629561E+01  4.27549190E-01  7.42860095E+00
  27   27   16     I    53  --   2.96173185E+02  5.22448637E+01  2.59001227E+00  7.41932501E+00
  28   28   16     I    53  --   2.96173185E+02  5.22448637E+01  2.59001227E+00  7.41932501E+00
  29   29   17     I    53  --   3.32187556E+02  5.15297813E+01 -6.27194500E-01  7.55072089E+00
  30   30   17     I    53  --   3.32187556E+02  5.15297813E+01 -6.27194499E-01  7.55072089E+00
  31   31   18     I    53  --   3.28453534E+02  5.17330111E+01 -2.07834022E+00  7.54746232E+00
  32   32   18     I    53  --   3.28453534E+02  5.17330111E+01 -2.07834022E+00  7.54746232E+00
  33   33   13     I    53  --   3.31989426E+02  5.22481360E+01  1.22699884E+00  7.43128078E+00
  34   34   12     I    53  --   3.16872179E+02  5.23490265E+01  1.58678545E+00  7.42919462E+00
  35   35   14     I    53  --   3.35546925E+02  5.16422104E+01 -2.43297826E+00  7.42798308E+00
  36   36   15     I    53  --   3.00002051E+02  5.25629561E+01  4.27549191E-01  7.42860095E+00
  37   37   19     Lu   71  --   9.62314139E+01  6.57447957E+01 -5.34167656E-01  2.28524934E+01
  38   38   20     Lu   71  --   9.60459408E+01  6.61875858E+01  6.60918151E+00  2.28462402E+01
  39   39   20     Lu   71  --   9.60459408E+01  6.61875858E+01  6.60918151E+00  2.28462402E+01
  40   40   19     Lu   71  --   9.62314139E+01  6.57447957E+01 -5.34167656E-01  2.28524934E+01
  41    --   --    ??   --  --   1.54495933E+00  4.61516741E-04  7.16848249E-02  4.67510323E-04
  42    --   --    ??   --  --   1.54495933E+00  4.61516741E-04  7.16848249E-02  4.67510323E-04
  43    --   --    ??   --  --   1.27340992E+00  3.77981987E-04 -2.88548013E-01  3.82854371E-04
  44    --   --    ??   --  --   1.27340992E+00  3.77981987E-04 -2.88548013E-01  3.82854371E-04
  45    --   --    ??   --  --   3.62418966E-01  1.00862320E-04 -2.12252321E-02  1.02191434E-04
  46    --   --    ??   --  --   3.62418966E-01  1.00862320E-04 -2.12252321E-02  1.02191434E-04
------------------------------------------------------------------------------------------------
  Sum                            9.48130476E+03  1.70156831E+03 -9.31659611E-12  3.94000007E+02
```

critic2 took 18.9 s, reading the grids included, with 16 threads (AMD EPYC).

Then they were found with those settings in the hybrid HSE06, with no U.

```
       N       E                     dE             d eps       ncg     rms          rms(c)
DAV:   1    -0.232660847112E+03   -0.23266E+03   -0.63952E+00  1328   0.546E+01    0.242E+00
DAV:   2    -0.232909150998E+03   -0.24830E+00   -0.24550E+00  1648   0.822E+00    0.191E+00
DAV:   3    -0.232922602737E+03   -0.13452E-01   -0.20369E-01  1728   0.327E+00    0.145E+00
DAV:   4    -0.232915292408E+03    0.73103E-02   -0.54139E-02  1648   0.146E+00    0.112E+00
DAV:   5    -0.232909103755E+03    0.61887E-02   -0.15211E-02  1152   0.893E-01    0.857E-01
DAV:   6    -0.232906371939E+03    0.27318E-02   -0.10756E-02  1184   0.462E-01    0.653E-01
DAV:   7    -0.232904464442E+03    0.19075E-02   -0.12889E-03   688   0.506E-01    0.486E-01
DAV:   8    -0.232903411797E+03    0.10526E-02   -0.12798E-03   640   0.345E-01    0.360E-01
DAV:   9    -0.232902933890E+03    0.47791E-03   -0.18053E-03   688   0.339E-01    0.270E-01
DAV:  10    -0.232902688122E+03    0.24577E-03   -0.11121E-03   576   0.319E-01    0.200E-01
DAV:  11    -0.232902573170E+03    0.11495E-03   -0.75074E-04   544   0.303E-01    0.148E-01
DAV:  12    -0.232902537340E+03    0.35830E-04   -0.72291E-04   544   0.302E-01    0.109E-01
DAV:  13    -0.232902546244E+03   -0.89034E-05   -0.67871E-04   544   0.284E-01    0.798E-02
DAV:  14    -0.232902577054E+03   -0.30811E-04   -0.61161E-04   544   0.280E-01
   1 F= -.23290258E+03 E0= -.23290258E+03  d E =-.129859E-50  mag=    18.0000
```

```
* Integrated atomic properties
# Integrable properties 1 to 4
# Id   cp   ncp   Name  Z   mult     Volume            Pop             Lap          electrons
  1    1    1      F    9   --   1.59047946E+02  9.85998633E+00  3.72800984E-01  7.81328731E+00
  2    2    1      F    9   --   1.59048022E+02  9.85998514E+00  3.72805124E-01  7.81328652E+00
  3    3    2      F    9   --   1.46095802E+02  9.84320691E+00  1.94334887E-01  7.80342204E+00
  4    4    3      F    9   --   1.44582118E+02  9.74662328E+00 -5.65523890E+00  7.80492427E+00
  5    5    2      F    9   --   1.46095904E+02  9.84320871E+00  1.94362526E-01  7.80342412E+00
  6    6    3      F    9   --   1.44581946E+02  9.74661919E+00 -5.65521774E+00  7.80492137E+00
  7    7    4      Cr   24  --   7.88499684E+01  2.20233417E+01 -5.18356788E-02  1.27432000E+01
  8    8    5      Cr   24  --   7.91450048E+01  2.18430895E+01 -3.83922939E-01  1.27410985E+01
  9    9    6      Cr   24  --   7.84240402E+01  2.20387906E+01 -4.26736231E-01  1.27516453E+01
  10   10   6      Cr   24  --   7.84241257E+01  2.20388016E+01 -4.26770958E-01  1.27516471E+01
  11   11   5      Cr   24  --   7.91447564E+01  2.18430769E+01 -3.83929743E-01  1.27410816E+01
  12   12   4      Cr   24  --   7.88499091E+01  2.20233426E+01 -5.18258096E-02  1.27431997E+01
  13   13   7      I    53  --   3.28042571E+02  5.26950196E+01  3.17520470E-01  7.62861924E+00
  14   14   8      I    53  --   2.98091852E+02  5.13463114E+01 -7.81768139E-01  7.41270943E+00
  15   15   9      I    53  --   3.48611196E+02  5.21500231E+01 -2.24644077E+00  7.54916006E+00
  16   16   10     I    53  --   3.27346564E+02  5.18688304E+01 -8.53976478E-02  7.42037052E+00
  17   17   11     I    53  --   3.21661914E+02  5.12699148E+01  2.14131469E+00  7.54103254E+00
  18   18   7      I    53  --   3.28042633E+02  5.26950210E+01  3.17524366E-01  7.62862027E+00
  19   19   9      I    53  --   3.48611245E+02  5.21500130E+01 -2.24645103E+00  7.54916245E+00
  20   20   8      I    53  --   2.98091877E+02  5.13463256E+01 -7.81752891E-01  7.41270838E+00
  21   21   11     I    53  --   3.21662181E+02  5.12699114E+01  2.14133353E+00  7.54103537E+00
  22   22   10     I    53  --   3.27346328E+02  5.18688236E+01 -8.54560803E-02  7.42036899E+00
  23   23   12     I    53  --   3.16110004E+02  5.23328362E+01  1.46998582E+00  7.41271269E+00
  24   24   13     I    53  --   3.31110281E+02  5.22329542E+01  1.14721115E+00  7.41577287E+00
  25   25   14     I    53  --   3.35072132E+02  5.16281363E+01 -2.46073854E+00  7.41332162E+00
  26   26   15     I    53  --   2.99297150E+02  5.25481455E+01  7.18699371E-01  7.41337331E+00
  27   27   16     I    53  --   2.95401845E+02  5.22299621E+01  2.44857277E+00  7.40380209E+00
  28   28   16     I    53  --   2.95401816E+02  5.22299489E+01  2.44859652E+00  7.40380135E+00
  29   29   17     I    53  --   3.31962144E+02  5.15267204E+01 -5.49393259E-01  7.54788766E+00
  30   30   17     I    53  --   3.31962086E+02  5.15267081E+01 -5.49278049E-01  7.54789008E+00
  31   31   18     I    53  --   3.28117699E+02  5.17295205E+01 -2.06216750E+00  7.54416939E+00
  32   32   18     I    53  --   3.28117962E+02  5.17295239E+01 -2.06226977E+00  7.54417145E+00
  33   33   13     I    53  --   3.31110196E+02  5.22329441E+01  1.14720965E+00  7.41577633E+00
  34   34   12     I    53  --   3.16110094E+02  5.23328482E+01  1.46993733E+00  7.41271710E+00
  35   35   14     I    53  --   3.35072165E+02  5.16281383E+01 -2.46070014E+00  7.41332142E+00
  36   36   15     I    53  --   2.99297131E+02  5.25481377E+01  7.18613123E-01  7.41337015E+00
  37   37   19     Lu   71  --   9.53479004E+01  6.57141215E+01 -4.46422565E-01  2.28224627E+01
  38   38   20     Lu   71  --   9.51729758E+01  6.61566741E+01  6.57328440E+00  2.28161508E+01
  39   39   20     Lu   71  --   9.51730240E+01  6.61567575E+01  6.57331827E+00  2.28161519E+01
  40   40   19     Lu   71  --   9.53477851E+01  6.57140823E+01 -4.46406192E-01  2.28224583E+01
  41    --   --    ??   --  --   1.58377845E+00  4.35900933E-04  7.56105816E-02  4.44627970E-04
  42    --   --    ??   --  --   1.58377190E+00  4.35897950E-04  7.56128574E-02  4.44631201E-04
  43    --   --    ??   --  --   1.26789311E+00  3.51241345E-04 -2.67749751E-01  3.57924134E-04
  44    --   --    ??   --  --   1.26790657E+00  3.51243184E-04 -2.67761518E-01  3.57918205E-04
  45    --   --    ??   --  --   3.09552269E-01  8.13365349E-05 -4.15090407E-02  8.26916079E-05
  46    --   --    ??   --  --   3.09560836E-01  8.13380278E-05 -4.15075417E-02  8.26927911E-05
------------------------------------------------------------------------------------------------
  Sum                            9.48130476E+03  1.70157016E+03 -1.14806775E-11  3.94000007E+02
```

The error bar is the root of the sum of the squares of the two changes in each element's mean. It covers the settings and the choice between these two functionals, and not the choice of how to divide space.

| Element | First run (e) | Lighter settings (e) | HSE06 (e) | ± |
| --- | --- | --- | --- | --- |
| Lu | +2.150 | +2.151 | +2.181 | 0.030 |
| Cr | +1.286 | +1.297 | +1.255 | 0.043 |
| I | -0.481 | -0.484 | -0.475 | 0.009 |
| F | -0.793 | -0.793 | -0.807 | 0.014 |

Hirshfeld's rule divides space otherwise. It shares the density at each point among the atoms in proportion to their free, neutral densities, and usually gives smaller charges. Here it was applied to the smooth valence density of the first run.

```
* Integrated atomic properties
# Integrable properties 1 to 4
# Id   cp   ncp   Name  Z   mult     Volume            Pop             Lap          electrons
  1    1    1      F    9   --   8.52035758E+01  9.35083584E+00 -2.17934857E+00  7.26208794E+00
  2    2    1      F    9   --   8.52035758E+01  9.35083584E+00 -2.17934857E+00  7.26208794E+00
  3    3    2      F    9   --   8.53359478E+01  9.23673254E+00 -2.10647955E+00  7.26742405E+00
  4    4    3      F    9   --   8.44821721E+01  9.28840531E+00 -2.10780709E+00  7.26771145E+00
  5    5    2      F    9   --   8.53359478E+01  9.23673254E+00 -2.10647955E+00  7.26742405E+00
  6    6    3      F    9   --   8.44821721E+01  9.28840531E+00 -2.10780709E+00  7.26771145E+00
  7    7    4      Cr   24  --   1.39708103E+02  2.52516893E+01  8.47522204E-01  1.36563999E+01
  8    8    5      Cr   24  --   1.41908072E+02  2.32194616E+01  8.69687080E-01  1.36549235E+01
  9    9    6      Cr   24  --   1.37335344E+02  2.32686360E+01  8.62424811E-01  1.36641418E+01
  10   10   6      Cr   24  --   1.37335344E+02  2.32686360E+01  8.62424811E-01  1.36641418E+01
  11   11   5      Cr   24  --   1.41908072E+02  2.32194616E+01  8.69687080E-01  1.36549235E+01
  12   12   4      Cr   24  --   1.39708103E+02  2.52516893E+01  8.47522204E-01  1.36563999E+01
  13   13   7      I    53  --   2.79644411E+02  5.15242769E+01 -6.08568177E-01  7.12252401E+00
  14   14   8      I    53  --   2.77159105E+02  6.09750255E+01 -2.94030589E-01  7.10736701E+00
  15   15   9      I    53  --   3.04022568E+02  5.15892889E+01 -5.10753586E-01  7.11844185E+00
  16   16   10     I    53  --   2.97269477E+02  5.15823110E+01 -3.05950274E-01  7.10485817E+00
  17   17   11     I    53  --   2.81225377E+02  5.13935860E+01 -4.92205532E-01  7.11564999E+00
  18   18   7      I    53  --   2.79644411E+02  5.15242769E+01 -6.08568177E-01  7.12252401E+00
  19   19   9      I    53  --   3.04022568E+02  5.15892889E+01 -5.10753586E-01  7.11844185E+00
  20   20   8      I    53  --   2.77159105E+02  6.09750255E+01 -2.94030587E-01  7.10736701E+00
  21   21   11     I    53  --   2.81225377E+02  5.13935860E+01 -4.92205531E-01  7.11564999E+00
  22   22   10     I    53  --   2.97269477E+02  5.15823110E+01 -3.05950274E-01  7.10485817E+00
  23   23   12     I    53  --   2.90646731E+02  5.56819155E+01 -2.99041187E-01  7.10657436E+00
  24   24   13     I    53  --   3.03155859E+02  5.21213503E+01 -3.08828973E-01  7.09902110E+00
  25   25   14     I    53  --   3.08698304E+02  5.13666555E+01 -2.96644437E-01  7.10622908E+00
  26   26   15     I    53  --   2.78692027E+02  5.15085589E+01 -2.95800706E-01  7.10608759E+00
  27   27   16     I    53  --   2.75750616E+02  5.13719277E+01 -2.85778243E-01  7.10174041E+00
  28   28   16     I    53  --   2.75750616E+02  5.13719277E+01 -2.85778243E-01  7.10174041E+00
  29   29   17     I    53  --   2.92881492E+02  5.13147966E+01 -4.97569633E-01  7.13014568E+00
  30   30   17     I    53  --   2.92881492E+02  5.13147966E+01 -4.97569633E-01  7.13014568E+00
  31   31   18     I    53  --   2.89817893E+02  5.17223255E+01 -4.87102668E-01  7.12946942E+00
  32   32   18     I    53  --   2.89817893E+02  5.17223255E+01 -4.87102668E-01  7.12946942E+00
  33   33   13     I    53  --   3.03155859E+02  5.21213503E+01 -3.08828972E-01  7.09902110E+00
  34   34   12     I    53  --   2.90646731E+02  5.56819155E+01 -2.99041187E-01  7.10657436E+00
  35   35   14     I    53  --   3.08698304E+02  5.13666555E+01 -2.96644437E-01  7.10622908E+00
  36   36   15     I    53  --   2.78692027E+02  5.15085589E+01 -2.95800706E-01  7.10608759E+00
  37   37   19     Lu   71  --   2.95055505E+02  6.79928042E+01  4.24545554E+00  2.44407885E+01
  38   38   20     Lu   71  --   2.92659801E+02  6.88351657E+01  4.25081958E+00  2.44384137E+01
  39   39   20     Lu   71  --   2.92659801E+02  6.88351657E+01  4.25081958E+00  2.44384137E+01
  40   40   19     Lu   71  --   2.95055505E+02  6.79928042E+01  4.24545554E+00  2.44407885E+01
------------------------------------------------------------------------------------------------
  Sum                            9.48130476E+03  1.73719150E+03 -1.33028699E-09  3.93999999E+02
```

critic2 took 36.6 s, reading the grids included, with 16 threads (AMD EPYC).

| Element | Valence | Mean N | Hirshfeld charge (e) | Bader charge (e) |
| --- | --- | --- | --- | --- |
| Lu | 25 | 24.440 | +0.560 | +2.150 |
| Cr | 14 | 13.658 | +0.342 | +1.286 |
| I | 7 | 7.112 | -0.112 | -0.481 |
| F | 7 | 7.266 | -0.266 | -0.793 |

The nominal charges are oxidation states that were assumed with the composition, and not calculated, so they need not be this structure's. Against them the mean Bader charges are Lu +2.15 for +3 (72%), Cr +1.29 for +3 (43%), I -0.48 for -1 (48%) and F -0.79 for -1 (79%).

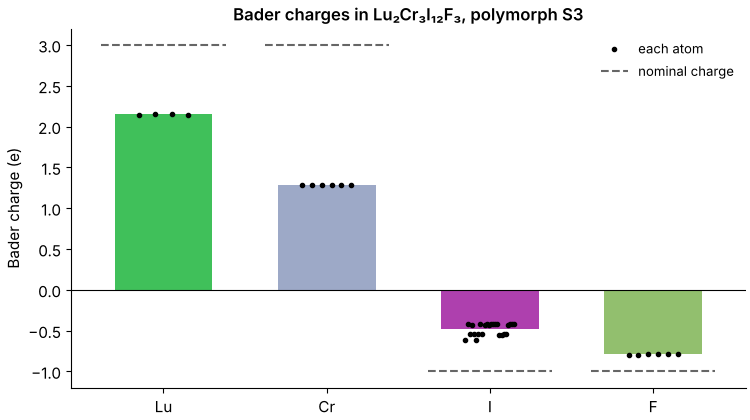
The Bader charge of each atom (dots) and each element's mean (bars), with the assumed nominal charges (dashed).

Neighbours are pairs with no third atom in the sphere that they span, and within 1.2 times either atom's nearest distance, with each distance scaled by the two covalent radii. A contact with under a fifth of the density of the densest one between the same elements is left out, as is one whose line dips twice. Along each pair's straight line the density of all electrons was interpolated, and its least value found. That lies close to the bond critical point of an unbent bond. It is low where closed shells touch, and higher where electrons are shared. Its place divides the distance into two radii.

| Pair | Distance (Å) | In the cell | Least density (e/Å³) | First radius (Å) | Second radius (Å) |
| --- | --- | --- | --- | --- | --- |
| Lu1–F2 | 2.134 | 2 | 0.523 | 1.13 | 1.00 |
| Lu2–F3 | 2.136 | 2 | 0.520 | 1.13 | 1.00 |
| Lu2–F1 | 2.153 | 2 | 0.486 | 1.14 | 1.01 |
| Lu1–F1 | 2.154 | 2 | 0.486 | 1.14 | 1.01 |
| Lu1–F2 | 2.168 | 2 | 0.474 | 1.15 | 1.02 |
| Lu2–F3 | 2.170 | 2 | 0.471 | 1.15 | 1.02 |
| Cr3–I10 | 2.714 | 2 | 0.338 | 1.14 | 1.57 |
| Cr1–I2 | 2.715 | 2 | 0.337 | 1.14 | 1.57 |
| Cr3–I2 | 2.718 | 2 | 0.335 | 1.14 | 1.58 |
| Cr3–I4 | 2.720 | 2 | 0.334 | 1.14 | 1.58 |
| Cr2–I6 | 2.723 | 2 | 0.333 | 1.14 | 1.58 |
| Cr1–I7 | 2.724 | 2 | 0.332 | 1.14 | 1.58 |
| Cr2–I7 | 2.731 | 2 | 0.328 | 1.15 | 1.58 |
| Cr2–I4 | 2.732 | 2 | 0.326 | 1.15 | 1.58 |
| Cr3–I10 | 2.732 | 2 | 0.326 | 1.15 | 1.58 |
| Cr2–I9 | 2.733 | 2 | 0.328 | 1.15 | 1.59 |
| Cr1–I6 | 2.738 | 2 | 0.322 | 1.15 | 1.59 |
| Cr1–I8 | 2.738 | 2 | 0.324 | 1.15 | 1.59 |
| Cr3–I9 | 2.741 | 2 | 0.320 | 1.15 | 1.59 |
| Cr3–I8 | 2.746 | 2 | 0.317 | 1.13 | 1.62 |
| Cr1–I12 | 2.747 | 2 | 0.316 | 1.15 | 1.59 |
| Cr2–I11 | 2.749 | 2 | 0.315 | 1.15 | 1.59 |
| Cr1–I5 | 2.759 | 2 | 0.305 | 1.13 | 1.63 |
| Cr2–I3 | 2.775 | 2 | 0.295 | 1.14 | 1.64 |
| Lu1–I5 | 2.962 | 2 | 0.272 | 1.33 | 1.63 |
| Lu2–I3 | 2.972 | 2 | 0.267 | 1.34 | 1.63 |
| Lu1–I1 | 2.974 | 2 | 0.263 | 1.34 | 1.64 |
| Lu2–I1 | 2.977 | 2 | 0.262 | 1.34 | 1.64 |
| Lu1–I12 | 2.990 | 2 | 0.255 | 1.32 | 1.67 |
| Lu2–I11 | 2.995 | 2 | 0.252 | 1.32 | 1.68 |

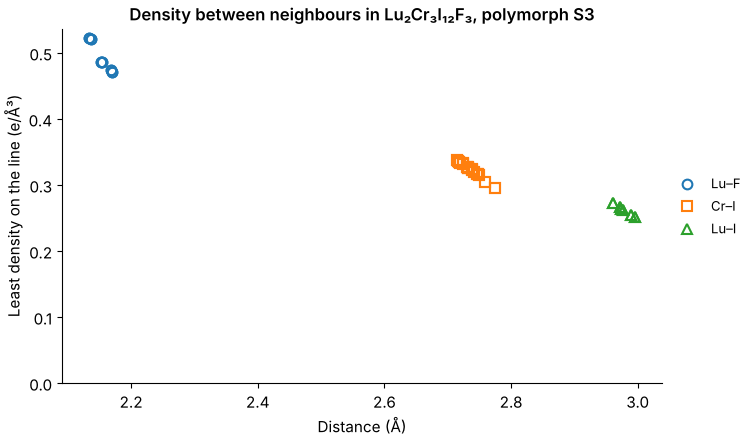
The least electron density on the straight line between each pair of neighbours, against their distance.

This is the density in e/Å³ along the densest contact of each pair of elements, against the share of the way from the first atom to the second.

| Share | Lu–F, 2.13 Å | Cr–I, 2.71 Å | Lu–I, 2.96 Å |
| --- | --- | --- | --- |
| 0.15 | 72.8 | 11 | 17.9 |
| 0.20 | 21.1 | 4.86 | 6.22 |
| 0.25 | 8.98 | 1.89 | 2.61 |
| 0.30 | 4.66 | 0.795 | 1.11 |
| 0.35 | 2.48 | 0.433 | 0.519 |
| 0.40 | 1.34 | 0.342 | 0.312 |
| 0.45 | 0.778 | 0.351 | 0.272 |
| 0.50 | 0.554 | 0.408 | 0.307 |
| 0.55 | 0.533 | 0.506 | 0.39 |
| 0.60 | 0.688 | 0.658 | 0.522 |
| 0.65 | 1.06 | 0.893 | 0.722 |
| 0.70 | 1.77 | 1.36 | 1.05 |
| 0.75 | 3.04 | 2.81 | 1.92 |
| 0.80 | 5.27 | 8.3 | 5.44 |
| 0.85 | 8.72 | 24.9 | 19 |

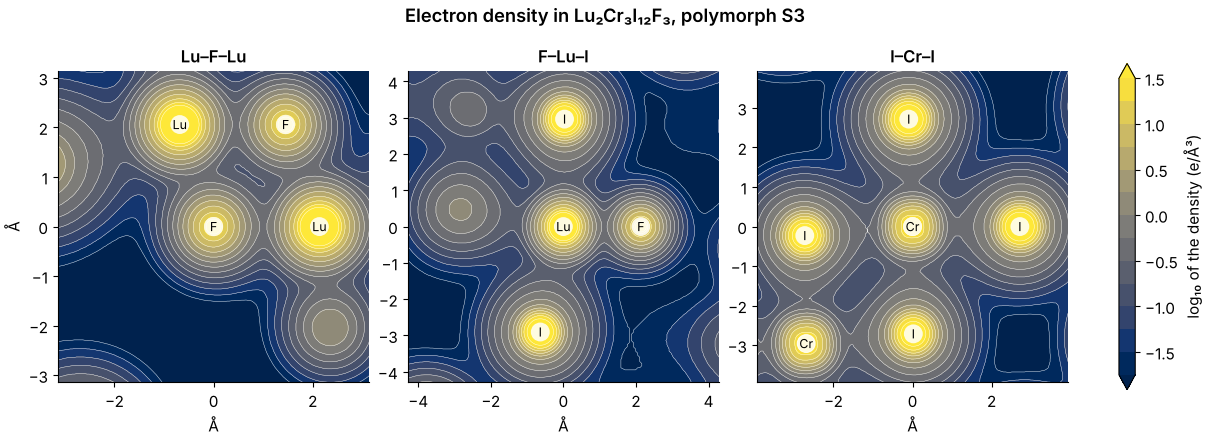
The density of all electrons in planes through Lu–F–Lu, F–Lu–I and I–Cr–I, with contours a quarter of a decade apart. Atoms within 0.35 Å of a plane are labelled.

The electron localisation function, ELF, is near 1 where electrons pair, 0.5 in a uniform gas, and near 0 between closed shells. It was found from the smooth valence orbitals, as the mean of the two spins', on a grid of 70×72×80 points, so it is only qualitative near a nucleus, and means nothing inside the cores. These are its values along the same lines.

| Share | Lu–F | Cr–I | Lu–I |
| --- | --- | --- | --- |
| 0.25 | 0.69 | 0.48 | 0.62 |
| 0.30 | 0.67 | 0.22 | 0.46 |
| 0.35 | 0.58 | 0.12 | 0.25 |
| 0.40 | 0.41 | 0.22 | 0.15 |
| 0.45 | 0.22 | 0.50 | 0.25 |
| 0.50 | 0.13 | 0.76 | 0.56 |
| 0.55 | 0.17 | 0.86 | 0.80 |
| 0.60 | 0.39 | 0.88 | 0.87 |
| 0.65 | 0.67 | 0.88 | 0.88 |
| 0.70 | 0.81 | 0.86 | 0.87 |
| 0.75 | 0.83 | 0.81 | 0.84 |

| Pair | Mean ELF where the density is least |
| --- | --- |
| Lu–F | 0.12 |
| Cr–I | 0.30 |
| Lu–I | 0.23 |

Its maxima above 0.6 that lie over 0.45 Å from every nucleus mark bonding pairs, lone pairs, or the closed outer shell of an anion or a cation. One this close to a heavy atom can lie inside its core. In a void with almost no density the function is unreliable. Those over 0.5 Å beyond the nearest atom's covalent radius aren't listed. This is the highest beside each site.

| Nearest site | ELF | Fractional position | Distance (Å) | Next nearest | Its distance (Å) |
| --- | --- | --- | --- | --- | --- |
| I6 | 0.93 | 0.514 0.556 0.325 | 1.00 | Cr2 | 3.09 |
| I4 | 0.93 | 0.457 0.986 0.250 | 0.99 | Cr3 | 3.09 |
| I8 | 0.92 | 0.657 0.597 0.450 | 0.96 | Cr3 | 3.12 |
| I9 | 0.92 | 0.357 0.611 0.538 | 1.00 | Cr2 | 3.08 |
| I10 | 0.92 | 0.286 0.042 0.475 | 0.96 | Cr3 | 3.06 |
| I2 | 0.92 | 0.557 0.806 0.750 | 0.99 | Cr3 | 3.13 |
| I7 | 0.92 | 0.914 0.347 0.750 | 1.04 | Cr1 | 3.10 |
| I3 | 0.92 | 0.300 0.806 0.025 | 0.97 | Cr2 | 3.14 |
| I5 | 0.92 | 0.714 0.417 0.975 | 0.96 | Cr1 | 3.18 |
| I12 | 0.92 | 0.129 0.222 0.375 | 0.94 | Cr1 | 3.12 |
| I11 | 0.92 | 0.971 0.097 0.612 | 1.05 | Cr2 | 3.20 |
| I1 | 0.91 | 0.200 0.764 0.888 | 0.97 | I3 | 3.24 |
| F3 | 0.85 | 0.086 0.097 0.862 | 0.56 | Lu2 | 2.48 |
| F2 | 0.85 | 0.914 0.528 0.138 | 0.53 | Lu1 | 2.48 |
| F1 | 0.85 | 0.214 0.222 0.000 | 0.52 | Lu1 | 2.36 |
| Cr2 | 0.77 | 0.343 0.778 0.262 | 0.48 | I4 | 2.45 |
| Cr1 | 0.77 | 0.743 0.569 0.675 | 0.47 | I12 | 2.46 |
| Cr3 | 0.77 | 0.500 0.125 0.525 | 0.50 | I10 | 2.46 |
| Lu2 | 0.71 | 0.100 0.083 0.038 | 0.55 | F1 | 1.80 |
| Lu1 | 0.71 | 0.900 0.639 0.962 | 0.55 | F1 | 1.82 |

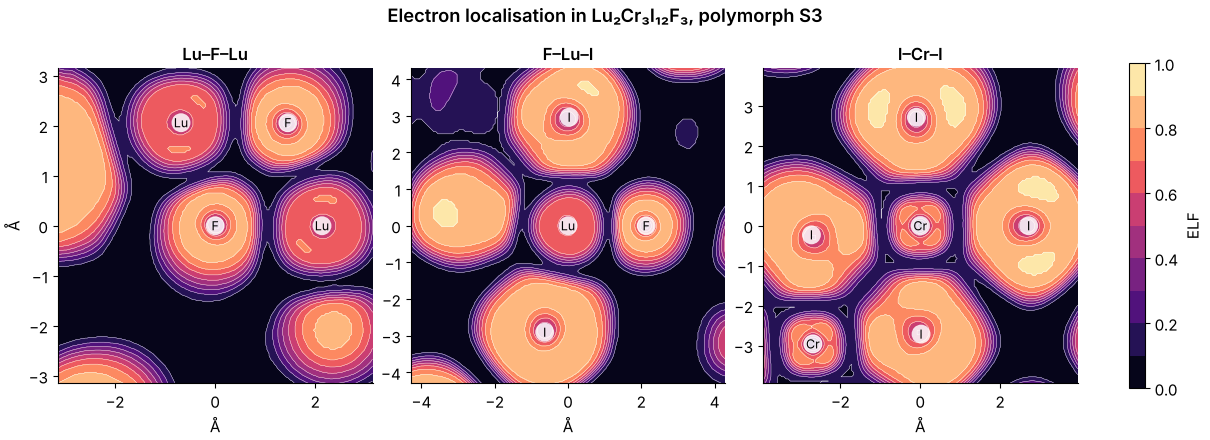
The electron localisation function of the valence electrons in planes through Lu–F–Lu, F–Lu–I and I–Cr–I. Atoms within 0.35 Å of a plane are labelled, and values inside their cores mean nothing. Any specks or ragged edges where the density is low are numerical noise.

VASP averages an electron's electrostatic energy in the smooth density over a small sphere round each nucleus. Between atoms of one element, a lower energy tends to bind the core electrons more tightly. It isn't a core level, which also feels exchange and correlation, and the true shape of the atom's own shells inside its sphere. So calculated core levels can split by more or less. These are VASP's values in eV, with the atoms in order of atomic number.

```
 average (electrostatic) potential at core
       1-121.0121       2-121.0121       3-120.7639       4-120.7824       5-120.7639
       6-120.7824       7-101.6584       8-101.6805       9-101.6214      10-101.6214
      11-101.6805      12-101.6584      13 -98.0045      14 -98.2998      15 -98.1764
      16 -98.3169      17 -98.1502      18 -98.0045      19 -98.1764      20 -98.2998
      21 -98.1502      22 -98.3169      23 -98.2655      24 -98.2920      25 -98.2454
      26 -98.2503      27 -98.2772      28 -98.2772      29 -98.0767      30 -98.0767
      31 -98.0651      32 -98.0651      33 -98.2920      34 -98.2655      35 -98.2454
      36 -98.2503      37 -41.1417      38 -41.1827      39 -41.1827      40 -41.1417
```

| Site | Energy at the core (eV) | Below the element's mean (eV) | Madelung potential of the Bader charges (V) | Of the nominal charges (V) |
| --- | --- | --- | --- | --- |
| Lu1 | -41.142 | -0.02 | -15.11 | -21.24 |
| Lu2 | -41.183 | +0.02 | -15.10 | -21.16 |
| Cr1 | -101.658 | 0.00 | -8.76 | -19.64 |
| Cr2 | -101.680 | +0.03 | -8.72 | -19.52 |
| Cr3 | -101.621 | -0.03 | -8.63 | -19.49 |
| I1 | -98.004 | -0.20 | +5.20 | +7.07 |
| I2 | -98.300 | +0.10 | +3.75 | +9.65 |
| I3 | -98.176 | -0.03 | +4.82 | +8.68 |
| I4 | -98.317 | +0.12 | +4.08 | +10.17 |
| I5 | -98.150 | -0.05 | +4.69 | +8.61 |
| I6 | -98.266 | +0.06 | +3.89 | +10.03 |
| I7 | -98.292 | +0.09 | +4.05 | +10.17 |
| I8 | -98.245 | +0.04 | +3.86 | +9.93 |
| I9 | -98.250 | +0.05 | +3.78 | +9.71 |
| I10 | -98.277 | +0.08 | +3.75 | +9.73 |
| I11 | -98.077 | -0.12 | +4.78 | +8.46 |
| I12 | -98.065 | -0.14 | +4.84 | +8.65 |
| F1 | -121.012 | +0.16 | +12.55 | +16.31 |
| F2 | -120.764 | -0.09 | +11.79 | +15.37 |
| F3 | -120.782 | -0.07 | +11.89 | +15.50 |

The Madelung potentials are Ewald sums over point charges at the other nuclei. A higher one binds electrons more tightly, but it leaves out the atom's own charge and the shapes of its neighbours, so it need not follow small shifts. Their energy, E = ½ Σ qV, is -3.81 eV per atom with the Bader charges and -11.53 with the nominal ones.

## Thermal expansion and heat capacity of polymorph S3

The phonons here are calculated in the learned interatomic potential that was used for the structure search.

A harmonic crystal doesn't expand. A real one does because its frequencies change with strain, so that straining it can lower the phonons' free energy at the cost of some elastic energy. Two routes are taken. The first expands to first order about the static structure, which gives every direction. The second finds the least of the free energy over several volumes, which also gives the bulk modulus against temperature, but it keeps the static shape of the cell at each volume. Neither includes the change of frequency that the phonons' own amplitudes bring.

### Polymorph S3

The structure (P-1, 40 atoms) was taken from DFT and relaxed again in the learned potential, since phonons need a structure at rest in the forces that are used. Its volume went from 35.125 to 34.143 Å³ per atom, a change of −2.8%, and the furthest that an atom moved within the cell was 0.048 Å. The conventional cell is then a = 10.692, b = 11.683 and c = 12.038 Å, with α = 71.4°, β = 74.8° and γ = 79.1°.

The force constants come from moving each of the 40 atoms of the primitive cell by ±0.02 Å along three axes, in a supercell of 1200 atoms whose shortest repeat is 36.2 Å. On a mesh of 8×8×8 wave vectors, which avoids Γ, the frequencies reach 13.64 THz and average 4.17 THz. The lowest is 0.07 THz, so none is imaginary.

The mesh's modes are spread as follows, per atom of the crystal. Each mode is divided among the elements by their shares of its kinetic energy.

| Frequency (THz) | All | F | Cr | I | Lu |
| --- | --- | --- | --- | --- | --- |
| 0.00 to 0.45 | 0.0260 | 0.0007 | 0.0018 | 0.0190 | 0.0045 |
| 0.45 to 0.91 | 0.1701 | 0.0048 | 0.0084 | 0.1245 | 0.0324 |
| 0.91 to 1.36 | 0.2252 | 0.0060 | 0.0071 | 0.1657 | 0.0464 |
| 1.36 to 1.82 | 0.2855 | 0.0033 | 0.0069 | 0.2516 | 0.0238 |
| 1.82 to 2.27 | 0.2557 | 0.0022 | 0.0121 | 0.2277 | 0.0138 |
| 2.27 to 2.73 | 0.1953 | 0.0038 | 0.0108 | 0.1630 | 0.0177 |
| 2.73 to 3.18 | 0.2421 | 0.0090 | 0.0117 | 0.2073 | 0.0140 |
| 3.18 to 3.64 | 0.3626 | 0.0404 | 0.0013 | 0.3096 | 0.0112 |
| 3.64 to 4.09 | 0.2715 | 0.0148 | 0.0005 | 0.2247 | 0.0315 |
| 4.09 to 4.55 | 0.0978 | 0.0397 | 0.0003 | 0.0310 | 0.0268 |
| 4.55 to 5.00 | 0.0478 | 0.0049 | 0.0003 | 0.0111 | 0.0314 |
| 5.00 to 5.46 | 0.0417 | 0.0212 | 0.0007 | 0.0026 | 0.0173 |
| 5.46 to 5.91 | 0.0288 | 0.0190 | 0.0017 | 0.0014 | 0.0067 |
| 6.36 to 6.82 | 0.1433 | 0.0010 | 0.1211 | 0.0203 | 0.0010 |
| 6.82 to 7.27 | 0.1402 | 0.0006 | 0.1201 | 0.0189 | 0.0006 |
| 7.27 to 7.73 | 0.1415 | 0.0002 | 0.1232 | 0.0178 | 0.0003 |
| 7.73 to 8.18 | 0.0250 | 0.0000 | 0.0217 | 0.0032 | 0.0000 |
| 9.09 to 9.55 | 0.0125 | 0.0120 | 0.0000 | 0.0001 | 0.0004 |
| 9.55 to 10.00 | 0.0438 | 0.0394 | 0.0000 | 0.0002 | 0.0041 |
| 10.00 to 10.46 | 0.0250 | 0.0211 | 0.0000 | 0.0000 | 0.0039 |
| 10.46 to 10.91 | 0.0687 | 0.0639 | 0.0000 | 0.0000 | 0.0047 |
| 10.91 to 11.37 | 0.0184 | 0.0169 | 0.0000 | 0.0000 | 0.0014 |
| 11.37 to 11.82 | 0.0089 | 0.0081 | 0.0000 | 0.0000 | 0.0007 |
| 11.82 to 12.28 | 0.0103 | 0.0094 | 0.0000 | 0.0000 | 0.0008 |
| 12.28 to 12.73 | 0.0125 | 0.0115 | 0.0000 | 0.0000 | 0.0009 |
| 12.73 to 13.18 | 0.0500 | 0.0474 | 0.0000 | 0.0000 | 0.0026 |
| 13.18 to 13.64 | 0.0500 | 0.0487 | 0.0000 | 0.0001 | 0.0012 |

#### Heat capacity and entropy

With x = hν/kT, a mode adds k·x²eˣ/(eˣ − 1)² to the heat capacity, k[x/(eˣ − 1) − ln(1 − e⁻ˣ)] to the entropy, and hν/2 + kT ln(1 − e⁻ˣ) to the free energy. These are averaged over the mesh, and given per atom. The mean square frequency is 27.21 THz², which corresponds to a Debye temperature of (h/k)·√(5⟨ν²⟩/3) = 323 K.

| T (K) | Free energy (meV) | Energy (meV) | Entropy (k) | Cv (k) | Cv (J/(g K)) |
| --- | --- | --- | --- | --- | --- |
| 0 | 25.87 | 25.87 | 0.0000 | 0.0000 | 0.0000 |
| 30 | 25.42 | 26.71 | 0.4989 | 0.8221 | 0.0655 |
| 40 | 24.87 | 27.56 | 0.7799 | 1.1384 | 0.0908 |
| 50 | 24.08 | 28.66 | 1.0631 | 1.4006 | 0.1117 |
| 75 | 21.06 | 32.22 | 1.7269 | 1.8676 | 0.1489 |
| 100 | 16.70 | 36.59 | 2.3080 | 2.1661 | 0.1727 |
| 125 | 11.17 | 41.48 | 2.8144 | 2.3676 | 0.1888 |
| 150 | 4.61 | 46.74 | 3.2592 | 2.5085 | 0.2000 |
| 200 | −11.10 | 57.97 | 4.0075 | 2.6843 | 0.2140 |
| 250 | −29.72 | 69.77 | 4.6181 | 2.7831 | 0.2219 |
| 300 | −50.76 | 81.90 | 5.1312 | 2.8429 | 0.2267 |
| 350 | −73.84 | 94.23 | 5.5726 | 2.8815 | 0.2297 |
| 400 | −98.70 | 106.71 | 5.9591 | 2.9076 | 0.2318 |
| 450 | −125.13 | 119.28 | 6.3027 | 2.9261 | 0.2333 |
| 500 | −152.96 | 131.92 | 6.6117 | 2.9395 | 0.2344 |
| 600 | −212.32 | 157.33 | 7.1494 | 2.9575 | 0.2358 |
| 700 | −275.95 | 182.87 | 7.6062 | 2.9685 | 0.2367 |
| 800 | −343.24 | 208.48 | 8.0031 | 2.9757 | 0.2372 |
| 900 | −413.75 | 234.15 | 8.3539 | 2.9807 | 0.2376 |
| 1000 | −487.11 | 259.85 | 8.6681 | 2.9843 | 0.2379 |

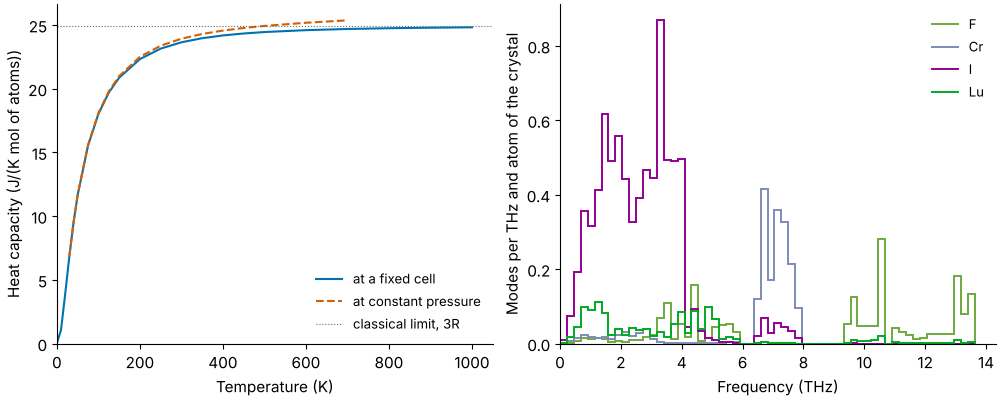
The lattice's heat capacity in S3 (left), and the density of the phonons from which it comes, divided among the elements by their shares of each mode's kinetic energy (right). The curve at constant pressure ends before the strain from warming passes 1.7% in the mean or 3% in one direction.

#### Stiffness

The cell was strained by ±0.6% in each of the six Voigt directions, with shears as engineering strains, and its atoms were relaxed each time. x, y and z are the Cartesian axes in which the conventional cell's unit vectors are a = (1.000, 0.001, 0.000), b = (0.188, 0.982, −0.001), c = (0.262, 0.276, 0.925). Stresses are in GPa, and positive in tension.

| Strain | xx | yy | zz | yz | xz | xy | Energy (meV/atom) | Largest shift (Å) |
| --- | --- | --- | --- | --- | --- | --- | --- | --- |
| +xx | 0.126 | 0.057 | 0.068 | 0.000 | 0.049 | 0.009 | 0.084 | 0.016 |
| −xx | −0.131 | −0.059 | −0.070 | 0.000 | −0.048 | −0.009 | 0.087 | 0.016 |
| +yy | 0.057 | 0.244 | 0.055 | −0.019 | 0.030 | 0.023 | 0.160 | 0.015 |
| −yy | −0.058 | −0.253 | −0.057 | 0.020 | −0.031 | −0.024 | 0.164 | 0.015 |
| +zz | 0.068 | 0.054 | 0.100 | −0.004 | 0.031 | −0.005 | 0.068 | 0.014 |
| −zz | −0.071 | −0.057 | −0.105 | 0.004 | −0.030 | 0.006 | 0.070 | 0.015 |
| +yz | 0.000 | −0.019 | −0.005 | 0.046 | −0.004 | 0.030 | 0.033 | 0.010 |
| −yz | 0.000 | 0.019 | 0.003 | −0.046 | 0.004 | −0.030 | 0.033 | 0.010 |
| +xz | 0.048 | 0.030 | 0.030 | −0.004 | 0.067 | 0.003 | 0.046 | 0.010 |
| −xz | −0.049 | −0.030 | −0.031 | 0.004 | −0.067 | −0.003 | 0.047 | 0.010 |
| +xy | 0.009 | 0.023 | −0.006 | 0.030 | 0.003 | 0.049 | 0.035 | 0.014 |
| −xy | −0.009 | −0.023 | 0.005 | −0.030 | −0.003 | −0.050 | 0.035 | 0.014 |

Each column of the stiffness is the difference between two such stresses over 0.012. So C₁₁ = (0.126 − (−0.131))/0.012 = 21.4 GPa. Making the matrix symmetric and giving it the relaxed structure's symmetry changes no entry by more than 0.1 GPa.

| C (GPa) | xx | yy | zz | yz | xz | xy |
| --- | --- | --- | --- | --- | --- | --- |
| xx | 21.4 | 9.6 | 11.5 | 0.0 | 8.1 | 1.5 |
| yy | 9.6 | 41.4 | 9.3 | −3.2 | 5.0 | 3.9 |
| zz | 11.5 | 9.3 | 17.0 | −0.7 | 5.1 | −0.9 |
| yz | 0.0 | −3.2 | −0.7 | 7.7 | −0.7 | 5.0 |
| xz | 8.1 | 5.0 | 5.1 | −0.7 | 11.2 | 0.5 |
| xy | 1.5 | 3.9 | −0.9 | 5.0 | 0.5 | 8.2 |

Its least eigenvalue is 2.1 GPa, so it resists every strain. Its inverse is the compliance S, and one over the sum of S's upper left nine entries is the static bulk modulus under even pressure, 10.7 GPa.

#### Grüneisen parameters

The force constants were calculated again in each of the twelve strained cells. A mode with eigenvector e and angular frequency ω then has γᵢ = −⟨e|∂D/∂εᵢ|e⟩/(2ω²) = −∂ln ω/∂εᵢ, where D is the dynamical matrix, and its volume parameter is the mean of γ along x, y and z. The optical modes at Γ are these. Modes within 0.005 THz share their mean. No separate long-range electric term is added to the phonons, so the splitting of longitudinal from transverse optical modes is missing at Γ and rough near it.

| Mode | THz | Mostly | γ xx | γ yy | γ zz | γ volume |
| --- | --- | --- | --- | --- | --- | --- |
| 4 | 0.78 | I 89% | 1.21 | 0.08 | 3.77 | 1.69 |
| 5 | 0.80 | I 64% | 0.68 | −0.99 | 1.78 | 0.49 |
| 6 | 0.84 | I 61% | 1.41 | 0.78 | 2.14 | 1.44 |
| 7 | 0.87 | I 79% | 0.31 | 1.69 | 0.68 | 0.89 |
| 8 | 0.88 | I 81% | 2.42 | 0.43 | 2.77 | 1.87 |
| 9 | 0.93 | I 75% | 0.33 | 0.64 | 2.58 | 1.18 |
| 10 | 0.94 | I 66% | 0.32 | 0.87 | 1.57 | 0.92 |
| 11 | 1.07 | I 88% | 0.94 | 1.43 | 1.44 | 1.27 |
| 12 | 1.10 | I 52% | 0.62 | −0.88 | 0.37 | 0.04 |
| 13 | 1.16 | I 87% | 1.53 | 1.07 | 0.41 | 1.00 |
| 14 | 1.22 | I 85% | 1.01 | −0.04 | 1.25 | 0.74 |
| 15 | 1.26 | I 52% | −0.07 | −0.02 | 0.05 | −0.02 |
| 16 | 1.32 | I 62% | 1.08 | −0.17 | 0.51 | 0.47 |
| 17 | 1.33 | I 58% | 0.20 | 0.38 | 0.45 | 0.34 |
| 18 | 1.44 | I 90% | 0.84 | 0.77 | 1.48 | 1.03 |
| 19 | 1.45 | I 95% | 1.06 | 1.69 | 1.06 | 1.27 |
| 20 | 1.48 | I 85% | 1.39 | 0.92 | 0.47 | 0.93 |
| 21 | 1.49 | I 94% | 1.36 | 1.29 | 1.46 | 1.37 |
| 22 | 1.54 | I 78% | 0.15 | −0.02 | 0.39 | 0.17 |
| 23 | 1.56 | I 92% | 0.65 | 2.99 | 0.59 | 1.41 |
| 24 | 1.60 | I 96% | 1.20 | 2.35 | 0.88 | 1.48 |
| 25 | 1.64 | I 95% | 1.03 | 1.39 | 1.43 | 1.28 |
| 26 | 1.65 | I 95% | 1.03 | 1.39 | 1.43 | 1.28 |
| 27 | 1.70 | I 97% | 1.16 | 1.53 | 1.31 | 1.33 |
| 28 | 1.80 | I 92% | 1.01 | 1.24 | 0.91 | 1.05 |
| 29 | 1.84 | I 93% | 1.20 | 1.92 | 0.82 | 1.31 |
| 30 | 1.86 | I 76% | 0.73 | 0.43 | 0.77 | 0.65 |
| 31 | 1.89 | I 87% | 0.59 | 1.59 | 0.38 | 0.85 |
| 32 | 1.90 | I 83% | 0.90 | 1.11 | 1.07 | 1.03 |
| 33 | 2.01 | I 87% | 0.87 | 1.78 | 0.58 | 1.08 |
| 34 | 2.03 | I 92% | 1.00 | 1.25 | 0.64 | 0.96 |
| 35 | 2.05 | I 87% | 1.07 | 1.15 | 0.77 | 1.00 |
| 36 | 2.08 | I 91% | 1.10 | 0.89 | 0.99 | 0.99 |
| 37 | 2.13 | I 94% | 0.99 | 1.29 | 0.83 | 1.04 |
| 38 | 2.19 | I 80% | 0.32 | −0.01 | 0.25 | 0.19 |
| 39 | 2.22 | I 96% | 1.01 | 1.78 | 0.62 | 1.14 |
| 40 | 2.37 | I 89% | 1.01 | 0.29 | 0.79 | 0.70 |
| 41 | 2.46 | I 66% | 0.37 | 1.10 | 0.36 | 0.61 |
| 42 | 2.52 | I 87% | 0.37 | 1.21 | 0.55 | 0.71 |
| 43 | 2.52 | I 97% | 0.37 | 1.21 | 0.55 | 0.71 |
| 44 | 2.57 | I 87% | 0.63 | 0.79 | 0.53 | 0.65 |
| 45 | 2.62 | I 90% | 0.66 | 0.16 | 0.65 | 0.49 |
| 46 | 2.67 | I 90% | 0.64 | 0.42 | 0.79 | 0.62 |
| 47 | 2.70 | I 74% | 0.32 | 0.64 | 0.36 | 0.44 |
| 48 | 2.77 | I 90% | 0.27 | 0.87 | 0.17 | 0.44 |
| 49 | 2.88 | I 88% | −0.01 | 0.68 | −0.01 | 0.22 |
| 50 | 2.91 | I 53% | 0.16 | 0.52 | 0.24 | 0.31 |
| 51 | 2.95 | I 81% | 0.59 | 0.42 | 0.65 | 0.55 |
| 52 | 2.95 | I 92% | 0.59 | 0.42 | 0.65 | 0.55 |
| 53 | 2.96 | I 82% | 0.60 | 0.52 | 0.60 | 0.57 |
| 54 | 2.97 | I 89% | 0.63 | 0.47 | 0.76 | 0.62 |
| 55 | 3.14 | I 93% | 0.51 | 0.41 | 0.61 | 0.51 |
| 56 | 3.18 | I 95% | 0.43 | 0.44 | 0.71 | 0.53 |
| 57 | 3.20 | I 98% | 0.53 | 0.49 | 0.82 | 0.61 |
| 58 | 3.23 | I 98% | 0.33 | 0.66 | 0.33 | 0.44 |
| 59 | 3.24 | I 98% | 0.54 | 0.39 | 0.63 | 0.52 |
| 60 | 3.28 | I 99% | 0.40 | 0.87 | 0.50 | 0.59 |
| 61 | 3.34 | I 88% | 0.50 | 0.82 | 0.49 | 0.60 |
| 62 | 3.37 | I 76% | 0.73 | 0.66 | 0.72 | 0.71 |
| 63 | 3.38 | I 75% | 0.74 | 0.35 | 0.70 | 0.60 |
| 64 | 3.40 | F 58% | 0.61 | 0.28 | 0.67 | 0.52 |
| 65 | 3.42 | I 99% | 0.49 | 0.78 | 0.54 | 0.61 |
| 66 | 3.42 | I 99% | 0.49 | 0.78 | 0.54 | 0.61 |
| 67 | 3.45 | I 99% | 0.52 | 1.30 | 0.34 | 0.72 |
| 68 | 3.47 | I 95% | 0.73 | 0.97 | 0.41 | 0.70 |
| 69 | 3.51 | I 65% | 0.62 | 0.57 | 0.59 | 0.59 |
| 70 | 3.56 | I 57% | 0.75 | 0.70 | 0.58 | 0.68 |
| 71 | 3.57 | I 85% | 0.75 | 0.70 | 0.58 | 0.68 |
| 72 | 3.73 | I 96% | 0.39 | 0.67 | 0.34 | 0.46 |
| 73 | 3.75 | I 73% | 0.94 | 0.76 | 0.85 | 0.85 |
| 74 | 3.79 | I 99% | 0.38 | 0.50 | 0.50 | 0.46 |
| 75 | 3.81 | I 96% | 0.59 | 0.75 | 0.34 | 0.56 |
| 76 | 3.84 | I 95% | 0.55 | 0.59 | 0.48 | 0.54 |
| 77 | 3.88 | I 97% | 0.51 | 0.92 | 0.41 | 0.61 |
| 78 | 3.90 | I 75% | 0.62 | 0.54 | 0.50 | 0.55 |
| 79 | 3.94 | I 65% | 0.52 | 0.66 | 0.44 | 0.54 |
| 80 | 3.94 | I 96% | 0.52 | 0.66 | 0.44 | 0.54 |
| 81 | 4.04 | I 55% | 0.92 | 0.80 | 0.52 | 0.75 |
| 82 | 4.06 | I 60% | 0.74 | 0.80 | 0.58 | 0.70 |
| 83 | 4.36 | F 53% | 0.37 | 0.11 | 0.26 | 0.25 |
| 84 | 4.38 | F 51% | −0.02 | −0.06 | 0.07 | 0.00 |
| 85 | 4.48 | F 51% | 0.22 | 0.24 | 0.17 | 0.21 |
| 86 | 4.64 | Lu 56% | 0.87 | 0.55 | 0.47 | 0.63 |
| 87 | 4.80 | Lu 81% | 0.13 | 0.39 | 0.07 | 0.20 |
| 88 | 5.13 | Lu 71% | −0.05 | 0.19 | −0.01 | 0.04 |
| 89 | 5.18 | F 89% | −0.12 | −0.45 | −0.04 | −0.21 |
| 90 | 5.70 | F 65% | −0.09 | −0.08 | 0.05 | −0.04 |
| 91 | 6.55 | Cr 85% | 0.36 | 0.47 | 0.40 | 0.41 |
| 92 | 6.58 | Cr 84% | 0.33 | 0.47 | 0.40 | 0.40 |
| 93 | 6.75 | Cr 85% | 0.39 | 0.76 | 0.30 | 0.48 |
| 94 | 6.75 | Cr 85% | 0.39 | 0.76 | 0.30 | 0.48 |
| 95 | 6.76 | Cr 86% | 0.27 | 0.76 | 0.30 | 0.44 |
| 96 | 6.78 | Cr 81% | 0.36 | 0.24 | 0.56 | 0.39 |
| 97 | 6.80 | Cr 86% | 0.36 | 0.26 | 0.53 | 0.39 |
| 98 | 7.00 | Cr 85% | 0.41 | 0.75 | 0.19 | 0.45 |
| 99 | 7.05 | Cr 87% | 0.38 | 0.40 | 0.41 | 0.40 |
| 100 | 7.10 | Cr 85% | 0.47 | 0.53 | 0.46 | 0.49 |
| 101 | 7.19 | Cr 86% | 0.38 | 0.43 | 0.37 | 0.39 |
| 102 | 7.27 | Cr 88% | 0.34 | 0.66 | 0.25 | 0.41 |
| 103 | 7.32 | Cr 87% | 0.30 | 0.73 | 0.29 | 0.44 |
| 104 | 7.41 | Cr 88% | 0.33 | 0.73 | 0.24 | 0.43 |
| 105 | 7.51 | Cr 87% | 0.50 | 0.33 | 0.50 | 0.45 |
| 106 | 7.55 | Cr 87% | 0.30 | 0.80 | 0.17 | 0.43 |
| 107 | 7.66 | Cr 86% | 0.34 | 0.93 | 0.08 | 0.45 |
| 108 | 7.82 | Cr 87% | 0.40 | 0.75 | 0.25 | 0.47 |
| 109 | 9.51 | F 96% | 0.33 | 0.74 | 0.24 | 0.44 |
| 110 | 9.79 | F 86% | 0.31 | 0.83 | 0.20 | 0.45 |
| 111 | 9.98 | F 87% | 0.11 | 0.92 | 0.00 | 0.34 |
| 112 | 10.50 | F 96% | 0.42 | 0.74 | 0.28 | 0.48 |
| 113 | 10.59 | F 82% | 0.14 | 0.73 | 0.03 | 0.30 |
| 114 | 10.68 | F 98% | 0.41 | 0.81 | 0.27 | 0.50 |
| 115 | 11.00 | F 92% | 0.49 | 0.49 | 0.41 | 0.46 |
| 116 | 12.61 | F 92% | 0.31 | 0.29 | 0.21 | 0.27 |
| 117 | 12.76 | F 93% | 0.14 | 0.87 | 0.03 | 0.35 |
| 118 | 13.17 | F 96% | 0.00 | −0.06 | −0.01 | −0.02 |
| 119 | 13.25 | F 98% | 0.03 | 0.23 | −0.01 | 0.08 |
| 120 | 13.63 | F 97% | 0.15 | 0.83 | 0.03 | 0.34 |

Over the whole mesh, with the branches numbered by frequency at each wave vector:

| Branch | Range (THz) | Mean γ | Its standard deviation | Heat capacity at 300 K (k) | Mostly |
| --- | --- | --- | --- | --- | --- |
| 1 | 0.07 to 0.58 | 1.75 | 0.62 | 0.992 | I 73% |
| 2 | 0.12 to 0.65 | 1.50 | 0.62 | 0.999 | I 74% |
| 3 | 0.17 to 0.70 | 1.58 | 0.67 | 0.999 | I 75% |
| 4 | 0.57 to 0.77 | 1.55 | 0.56 | 0.999 | I 73% |
| 5 | 0.64 to 0.81 | 1.68 | 0.56 | 0.999 | I 73% |
| 6 | 0.71 to 0.84 | 1.48 | 0.48 | 0.999 | I 73% |
| 7 | 0.78 to 0.89 | 1.30 | 0.38 | 0.998 | I 73% |
| 8 | 0.83 to 0.96 | 1.26 | 0.32 | 0.998 | I 71% |
| 9 | 0.89 to 1.02 | 1.17 | 0.30 | 0.998 | I 72% |
| 10 | 0.93 to 1.04 | 1.18 | 0.32 | 0.998 | I 74% |
| 11 | 0.99 to 1.11 | 1.03 | 0.33 | 0.998 | I 74% |
| 12 | 1.06 to 1.19 | 0.78 | 0.30 | 0.997 | I 72% |
| 13 | 1.12 to 1.24 | 0.75 | 0.34 | 0.997 | I 71% |
| 14 | 1.15 to 1.26 | 0.81 | 0.30 | 0.997 | I 75% |
| 15 | 1.21 to 1.30 | 0.72 | 0.32 | 0.997 | I 75% |
| 16 | 1.26 to 1.34 | 0.78 | 0.36 | 0.996 | I 76% |
| 17 | 1.29 to 1.39 | 0.63 | 0.25 | 0.996 | I 75% |
| 18 | 1.35 to 1.43 | 0.81 | 0.23 | 0.996 | I 83% |
| 19 | 1.39 to 1.48 | 0.92 | 0.26 | 0.996 | I 84% |
| 20 | 1.42 to 1.51 | 0.91 | 0.25 | 0.995 | I 84% |
| 21 | 1.46 to 1.53 | 0.83 | 0.25 | 0.995 | I 82% |
| 22 | 1.51 to 1.55 | 0.88 | 0.33 | 0.995 | I 86% |
| 23 | 1.53 to 1.59 | 1.05 | 0.27 | 0.995 | I 88% |
| 24 | 1.56 to 1.63 | 1.13 | 0.17 | 0.995 | I 90% |
| 25 | 1.60 to 1.66 | 1.16 | 0.15 | 0.994 | I 94% |
| 26 | 1.63 to 1.70 | 1.27 | 0.13 | 0.994 | I 94% |
| 27 | 1.67 to 1.78 | 1.19 | 0.15 | 0.994 | I 92% |
| 28 | 1.73 to 1.83 | 1.09 | 0.17 | 0.993 | I 92% |
| 29 | 1.79 to 1.85 | 0.99 | 0.20 | 0.993 | I 90% |
| 30 | 1.80 to 1.87 | 1.00 | 0.16 | 0.993 | I 88% |
| 31 | 1.83 to 1.91 | 1.01 | 0.17 | 0.993 | I 88% |
| 32 | 1.88 to 1.94 | 1.17 | 0.16 | 0.992 | I 91% |
| 33 | 1.92 to 2.02 | 0.96 | 0.10 | 0.992 | I 91% |
| 34 | 1.96 to 2.06 | 0.95 | 0.09 | 0.991 | I 89% |
| 35 | 2.03 to 2.10 | 0.85 | 0.08 | 0.991 | I 91% |
| 36 | 2.06 to 2.13 | 0.83 | 0.10 | 0.991 | I 88% |
| 37 | 2.11 to 2.18 | 0.92 | 0.13 | 0.990 | I 88% |
| 38 | 2.14 to 2.21 | 0.88 | 0.17 | 0.990 | I 89% |
| 39 | 2.20 to 2.36 | 0.65 | 0.19 | 0.989 | I 82% |
| 40 | 2.35 to 2.43 | 0.54 | 0.11 | 0.988 | I 76% |
| 41 | 2.37 to 2.47 | 0.63 | 0.12 | 0.988 | I 82% |
| 42 | 2.43 to 2.51 | 0.76 | 0.06 | 0.987 | I 91% |
| 43 | 2.48 to 2.56 | 0.60 | 0.07 | 0.986 | I 86% |
| 44 | 2.52 to 2.63 | 0.52 | 0.13 | 0.986 | I 82% |
| 45 | 2.59 to 2.66 | 0.57 | 0.18 | 0.985 | I 89% |
| 46 | 2.63 to 2.71 | 0.57 | 0.20 | 0.985 | I 81% |
| 47 | 2.70 to 2.78 | 0.43 | 0.15 | 0.984 | I 81% |
| 48 | 2.75 to 2.83 | 0.46 | 0.11 | 0.984 | I 86% |
| 49 | 2.79 to 2.89 | 0.36 | 0.13 | 0.983 | I 75% |
| 50 | 2.82 to 2.93 | 0.47 | 0.11 | 0.983 | I 85% |
| 51 | 2.91 to 2.97 | 0.52 | 0.12 | 0.982 | I 86% |
| 52 | 2.93 to 2.99 | 0.57 | 0.12 | 0.982 | I 86% |
| 53 | 2.95 to 3.01 | 0.56 | 0.09 | 0.981 | I 86% |
| 54 | 2.97 to 3.02 | 0.58 | 0.13 | 0.981 | I 82% |
| 55 | 3.14 to 3.17 | 0.49 | 0.05 | 0.979 | I 94% |
| 56 | 3.16 to 3.19 | 0.55 | 0.05 | 0.979 | I 94% |
| 57 | 3.18 to 3.22 | 0.54 | 0.04 | 0.978 | I 95% |
| 58 | 3.19 to 3.24 | 0.53 | 0.03 | 0.978 | I 96% |
| 59 | 3.23 to 3.29 | 0.49 | 0.04 | 0.978 | I 97% |
| 60 | 3.27 to 3.31 | 0.57 | 0.04 | 0.977 | I 96% |
| 61 | 3.30 to 3.36 | 0.67 | 0.07 | 0.977 | I 90% |
| 62 | 3.33 to 3.38 | 0.63 | 0.06 | 0.976 | I 88% |
| 63 | 3.34 to 3.39 | 0.62 | 0.05 | 0.976 | I 83% |
| 64 | 3.37 to 3.41 | 0.57 | 0.05 | 0.976 | I 69% |
| 65 | 3.38 to 3.42 | 0.60 | 0.04 | 0.976 | I 91% |
| 66 | 3.39 to 3.45 | 0.64 | 0.04 | 0.975 | I 93% |
| 67 | 3.42 to 3.48 | 0.65 | 0.04 | 0.975 | I 88% |
| 68 | 3.44 to 3.49 | 0.66 | 0.03 | 0.975 | I 89% |
| 69 | 3.47 to 3.51 | 0.61 | 0.03 | 0.974 | I 72% |
| 70 | 3.53 to 3.57 | 0.55 | 0.03 | 0.974 | I 54% |
| 71 | 3.56 to 3.70 | 0.75 | 0.04 | 0.972 | I 74% |
| 72 | 3.70 to 3.75 | 0.64 | 0.10 | 0.971 | I 83% |
| 73 | 3.74 to 3.77 | 0.54 | 0.12 | 0.971 | I 90% |
| 74 | 3.76 to 3.79 | 0.60 | 0.06 | 0.970 | I 88% |
| 75 | 3.79 to 3.82 | 0.48 | 0.02 | 0.970 | I 97% |
| 76 | 3.84 to 3.89 | 0.57 | 0.02 | 0.969 | I 89% |
| 77 | 3.86 to 3.89 | 0.58 | 0.03 | 0.969 | I 88% |
| 78 | 3.90 to 3.94 | 0.56 | 0.04 | 0.968 | I 87% |
| 79 | 3.93 to 3.97 | 0.55 | 0.05 | 0.967 | I 81% |
| 80 | 3.94 to 3.98 | 0.58 | 0.04 | 0.967 | I 85% |
| 81 | 4.00 to 4.08 | 0.69 | 0.02 | 0.966 | I 55% |
| 82 | 4.05 to 4.14 | 0.74 | 0.03 | 0.965 | I 59% |
| 83 | 4.31 to 4.38 | 0.01 | 0.09 | 0.961 | F 58% |
| 84 | 4.32 to 4.40 | 0.11 | 0.10 | 0.960 | F 57% |
| 85 | 4.47 to 4.50 | 0.43 | 0.14 | 0.958 | I 40% |
| 86 | 4.51 to 4.64 | 0.61 | 0.02 | 0.956 | Lu 45% |
| 87 | 4.80 to 4.95 | 0.13 | 0.05 | 0.951 | Lu 77% |
| 88 | 4.99 to 5.13 | 0.03 | 0.02 | 0.947 | Lu 69% |
| 89 | 5.19 to 5.49 | −0.13 | 0.03 | 0.942 | F 77% |
| 90 | 5.53 to 5.90 | −0.04 | 0.02 | 0.934 | F 65% |
| 91 | 6.54 to 6.59 | 0.41 | 0.01 | 0.913 | Cr 84% |
| 92 | 6.57 to 6.64 | 0.41 | 0.01 | 0.912 | Cr 84% |
| 93 | 6.70 to 6.76 | 0.41 | 0.05 | 0.909 | Cr 84% |
| 94 | 6.75 to 6.77 | 0.51 | 0.04 | 0.908 | Cr 84% |
| 95 | 6.76 to 6.79 | 0.42 | 0.03 | 0.908 | Cr 85% |
| 96 | 6.77 to 6.84 | 0.43 | 0.01 | 0.907 | Cr 85% |
| 97 | 6.81 to 6.91 | 0.41 | 0.03 | 0.905 | Cr 84% |
| 98 | 7.00 to 7.12 | 0.44 | 0.01 | 0.900 | Cr 85% |
| 99 | 7.05 to 7.14 | 0.41 | 0.01 | 0.899 | Cr 87% |
| 100 | 7.10 to 7.19 | 0.44 | 0.05 | 0.898 | Cr 86% |
| 101 | 7.16 to 7.23 | 0.42 | 0.04 | 0.897 | Cr 86% |
| 102 | 7.25 to 7.31 | 0.42 | 0.01 | 0.894 | Cr 87% |
| 103 | 7.29 to 7.36 | 0.44 | 0.01 | 0.893 | Cr 87% |
| 104 | 7.38 to 7.42 | 0.42 | 0.01 | 0.891 | Cr 88% |
| 105 | 7.45 to 7.51 | 0.44 | 0.01 | 0.889 | Cr 87% |
| 106 | 7.53 to 7.57 | 0.43 | 0.01 | 0.887 | Cr 87% |
| 107 | 7.61 to 7.66 | 0.46 | 0.01 | 0.884 | Cr 86% |
| 108 | 7.74 to 7.87 | 0.46 | 0.01 | 0.880 | Cr 87% |
| 109 | 9.51 to 9.60 | 0.44 | 0.00 | 0.826 | F 95% |
| 110 | 9.64 to 9.79 | 0.44 | 0.00 | 0.821 | F 89% |
| 111 | 9.99 to 10.33 | 0.33 | 0.01 | 0.807 | F 85% |
| 112 | 10.42 to 10.50 | 0.42 | 0.07 | 0.795 | F 92% |
| 113 | 10.51 to 10.63 | 0.36 | 0.07 | 0.793 | F 88% |
| 114 | 10.62 to 10.68 | 0.50 | 0.00 | 0.790 | F 97% |
| 115 | 11.01 to 11.62 | 0.45 | 0.02 | 0.768 | F 92% |
| 116 | 11.80 to 12.67 | 0.37 | 0.03 | 0.734 | F 92% |
| 117 | 12.81 to 13.13 | 0.15 | 0.10 | 0.706 | F 94% |
| 118 | 13.14 to 13.18 | −0.02 | 0.01 | 0.700 | F 96% |
| 119 | 13.25 to 13.46 | 0.20 | 0.08 | 0.694 | F 98% |
| 120 | 13.49 to 13.64 | 0.33 | 0.00 | 0.684 | F 97% |

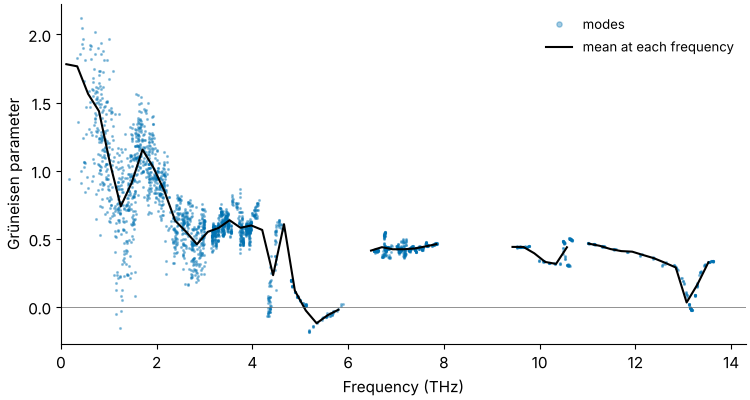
The volume Grüneisen parameters of 2,500 modes of S3 picked at random from the mesh, of which 23 lie outside the plot. A positive one softens as the crystal swells. Modes with a negative one hold 2.9% of the heat capacity at 300 K.

#### Expansion to first order

Warming at a fixed cell builds up a thermal pressure, positive in compression, whose slope with temperature is Σ c·γᵢ/V over the modes, where c is a mode's heat capacity. Letting the cell yield turns that into α = S·Σ c·γ/V. At 300 K, Cv = 2.8429 k per atom and V = 34.143 Å³ per atom, so Cv/V = 1.1496 MPa/K.

| Direction | γ, weighted by heat capacity | Thermal pressure's slope (MPa/K) | α (10⁻⁶/K) |
| --- | --- | --- | --- |
| xx | 0.623 | 0.716 | 20.42 |
| yy | 0.746 | 0.858 | 11.45 |
| zz | 0.651 | 0.749 | 31.34 |
| yz | −0.036 | −0.041 | −1.99 |
| xz | 0.097 | 0.112 | −24.46 |
| xy | 0.047 | 0.054 | 3.39 |

The first three add up to a volume coefficient of 63.2×10⁻⁶/K, and the shears are engineering strains. The tensor's principal values are 10.9, 13.0, 39.4×10⁻⁶/K. Zero-point motion alone swells the static cell by 0.37% in volume. The heat capacity at constant pressure adds T·V·α·C·α, which is 0.0337 k per atom at 300 K.

| T (K) | γ = αBV/Cv | α along a (10⁻⁶/K) | along b | along c | α volume | Volume over the static one (%) | Cp (J/(K mol of atoms)) |
| --- | --- | --- | --- | --- | --- | --- | --- |
| 30 | 1.022 | 9.90 | 3.75 | 12.28 | 31.86 | 0.415 | 6.842 |
| 40 | 0.900 | 12.25 | 5.24 | 14.77 | 38.85 | 0.450 | 9.479 |
| 50 | 0.828 | 14.01 | 6.39 | 16.54 | 43.96 | 0.492 | 11.668 |
| 75 | 0.732 | 16.77 | 8.30 | 19.18 | 51.82 | 0.613 | 15.574 |
| 100 | 0.682 | 18.21 | 9.52 | 20.55 | 56.03 | 0.748 | 18.081 |
| 125 | 0.652 | 19.03 | 10.36 | 21.36 | 58.51 | 0.892 | 19.783 |
| 150 | 0.631 | 19.52 | 10.95 | 21.86 | 60.07 | 1.040 | 20.982 |
| 200 | 0.607 | 20.04 | 11.71 | 22.43 | 61.81 | 1.345 | 22.496 |
| 250 | 0.594 | 20.29 | 12.14 | 22.72 | 62.70 | 1.657 | 23.369 |
| 300 | 0.586 | 20.42 | 12.40 | 22.88 | 63.21 | 1.972 | 23.918 |
| 350 | 0.581 | 20.51 | 12.57 | 22.99 | 63.53 | 2.288 | 24.289 |
| 400 | 0.578 | 20.56 | 12.69 | 23.06 | 63.74 | 2.607 | 24.556 |
| 450 | 0.576 | 20.60 | 12.77 | 23.11 | 63.88 | 2.926 | 24.760 |
| 500 | 0.574 | 20.62 | 12.83 | 23.14 | 63.99 | 3.245 | 24.922 |
| 600 | 0.572 | 20.66 | 12.91 | 23.19 | 64.13 | 3.886 | 25.170 |
| 700 | 0.570 | 20.68 | 12.96 | 23.21 | 64.21 | 4.528 | 25.360 |

Under 30 K the mesh is too coarse for the few modes that count. By 800 K the strain from warming has passed 1.7% in the mean or 3% in one direction, and a theory of first order gives no value.

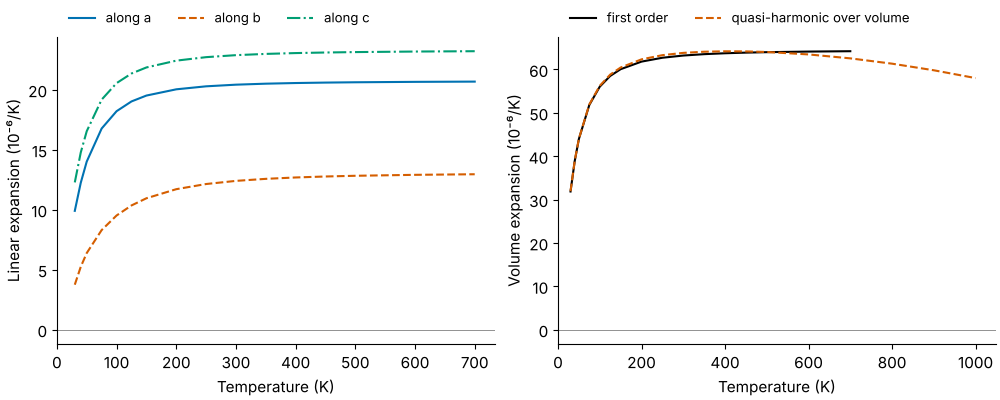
The coefficients of thermal expansion of S3, along the conventional cell's axes to first order (left) and of its volume (right). The first-order curves end before the strain from warming passes 1.7% in the mean or 3% in one direction. The quasi-harmonic curve ends where its least free energy leaves the volumes in the fit, or at 1,000 K.

#### The quasi-harmonic approximation over volume

At each of these volumes the cell's shape and the atoms were relaxed in the static potential, and the phonons were calculated again. Energies are in meV per atom, the static one being measured from the static minimum.

| Change (%) | Volume (Å³/atom) | Static energy | Static pressure (GPa) | Lowest mode (THz) | Mean (THz) | Phonons' free energy at 0 K | 300 K | 600 K | 900 K | In the fit |
| --- | --- | --- | --- | --- | --- | --- | --- | --- | --- | --- |
| −3.5 | 32.948 | 1.57 | 0.448 | 0.08 | 4.223 | 26.20 | −49.08 | −209.03 | −408.83 | yes |
| −2.0 | 33.460 | 0.49 | 0.237 | 0.07 | 4.199 | 26.05 | −49.83 | −210.50 | −411.02 | yes |
| −1.0 | 33.802 | 0.12 | 0.112 | 0.07 | 4.184 | 25.96 | −50.30 | −211.43 | −412.41 | yes |
| 0.0 | 34.143 | 0.00 | 0.000 | 0.07 | 4.170 | 25.87 | −50.76 | −212.32 | −413.75 | yes |
| 1.0 | 34.485 | 0.11 | −0.101 | 0.07 | 4.157 | 25.79 | −51.20 | −213.19 | −415.05 | yes |
| 2.0 | 34.826 | 0.42 | −0.191 | 0.06 | 4.145 | 25.71 | −51.61 | −214.01 | −416.27 | yes |
| 3.5 | 35.338 | 1.22 | −0.307 | 0.06 | 4.129 | 25.61 | −52.20 | −215.17 | −418.01 | yes |
| 5.0 | 35.850 | 2.36 | −0.400 | 0.05 | 4.115 | 25.53 | −52.74 | −216.24 | −419.61 | yes |
| 7.0 | 36.533 | 4.28 | −0.493 | 0.05 | 4.100 | 25.43 | −53.39 | −217.51 | −421.50 | yes |
| 9.5 | 37.387 | 7.11 | −0.565 | 0.04 | 4.087 | 25.35 | −54.04 | −218.80 | −423.42 | yes |

The static energy is fitted by a third-order Birch–Murnaghan curve, which gives the calculated pressures within 0.01 GPa, and the phonons' free energy by a parabola, which misses it at 300 K by at most 0.013 meV per atom. Their sum F is least at the equilibrium volume. There B = V·∂²F/∂V², α = (∂s/∂V)/B with s the entropy, and Cp = Cv + T·V·B·α².

| T (K) | Volume (Å³/atom) | B (GPa) | α volume (10⁻⁶/K) | The same to first order | Cp (J/(K mol of atoms)) |
| --- | --- | --- | --- | --- | --- |
| 0 | 34.2609 | 10.6 | 0.0 | 0.0 | 0.000 |
| 50 | 34.3042 | 10.4 | 44.0 | 44.0 | 11.689 |
| 75 | 34.3453 | 10.4 | 51.9 | 51.8 | 15.593 |
| 100 | 34.3919 | 10.3 | 56.2 | 56.0 | 18.096 |
| 125 | 34.4418 | 10.2 | 58.8 | 58.5 | 19.794 |
| 150 | 34.4929 | 10.1 | 60.5 | 60.1 | 20.988 |
| 200 | 34.5994 | 9.9 | 62.3 | 61.8 | 22.492 |
| 250 | 34.7081 | 9.7 | 63.3 | 62.7 | 23.354 |
| 300 | 34.8191 | 9.6 | 63.8 | 63.2 | 23.891 |
| 350 | 34.9301 | 9.4 | 64.1 | 63.5 | 24.250 |
| 400 | 35.0421 | 9.2 | 64.2 | 63.7 | 24.503 |
| 450 | 35.1553 | 9.1 | 64.2 | 63.9 | 24.691 |
| 500 | 35.2685 | 9.0 | 64.0 | 64.0 | 24.836 |
| 600 | 35.4938 | 8.7 | 63.5 | 64.1 | 25.043 |
| 700 | 35.7179 | 8.5 | 62.6 | 64.2 | 25.185 |
| 800 | 35.9398 | 8.3 | 61.3 | none | 25.285 |
| 900 | 36.1585 | 8.2 | 59.8 | none | 25.357 |
| 1000 | 36.3726 | 8.1 | 58.0 | none | 25.407 |

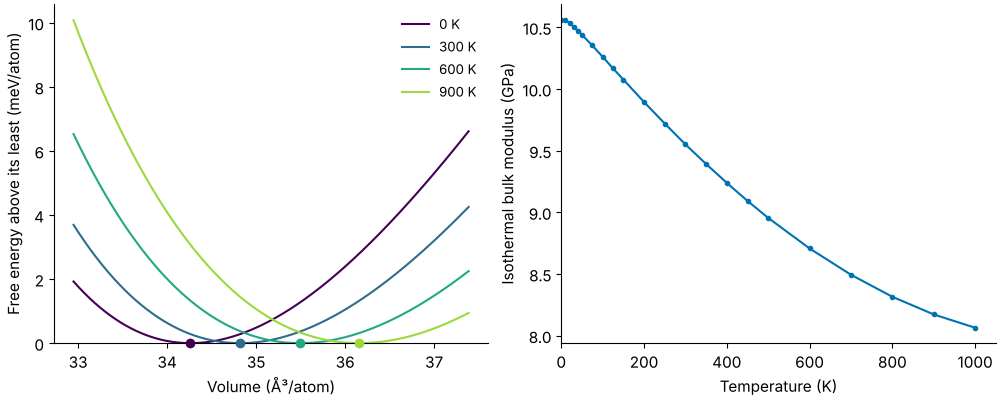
The fitted quasi-harmonic free energy of S3 against volume, each curve measured from its own lowest value, with a dot on each minimum that lies inside the range (left). The bulk modulus is the curvature at the minimum (right).

#### Error bars

The first-order calculation was repeated with a supercell of 480 atoms, a mesh of 6×6×6 and strains of ±1.0%. Its lowest mode is 0.09 THz. At 300 K the two runs give the following.

| Run | α along a (10⁻⁶/K) | along b | along c | α volume | γ = αBV/Cv | Static B (GPa) | Cp (J/(K mol of atoms)) | Entropy (J/(K mol of atoms)) |
| --- | --- | --- | --- | --- | --- | --- | --- | --- |
| Main | 20.42 | 12.40 | 22.88 | 63.21 | 0.59 | 10.66 | 23.92 | 42.66 |
| Repeated | 20.46 | 12.47 | 22.86 | 63.27 | 0.59 | 10.67 | 23.92 | 42.67 |

The fit over volume was repeated without an outer volume.

| Fit | B (GPa) | α volume (10⁻⁶/K) |
| --- | --- | --- |
| All volumes | 9.55 | 63.83 |
| Without the smallest | 9.63 | 63.56 |
| Without the largest | 9.52 | 64.21 |

| Value | Source | Arithmetic | Change |
| --- | --- | --- | --- |
| Volume expansion, first order (10⁻⁶/K) | supercell, mesh and strain | 63.27 − 63.21 | 0.06 |
| Volume expansion, first order (10⁻⁶/K) | the two theories | 63.83 − 63.21 | 0.62 |
| Volume expansion, quasi-harmonic over volume (10⁻⁶/K) | the two theories | 63.21 − 63.83 | −0.62 |
| Volume expansion, quasi-harmonic over volume (10⁻⁶/K) | the fit's range | 64.21 − 63.83 | 0.38 |
| Grüneisen parameter, αBV/Cv | supercell, mesh and strain | 0.59 − 0.59 | 0.00 |
| Grüneisen parameter, αBV/Cv | the two theories | 0.62 × 0.0093, which is BV/Cv in 10⁶ K | 0.01 |
| Cp (J/(K mol of atoms)) | supercell, mesh and strain | 23.92 − 23.92 | 0.00 |
| Cp (J/(K mol of atoms)) | the expansion's bar | 2 × 0.62/63.21 × 0.28, which is Cp − Cv | 0.01 |
| Vibrational entropy (J/(K mol of atoms)) | supercell, mesh and strain | 42.67 − 42.66 | 0.01 |
| Static bulk modulus (GPa) | supercell, mesh and strain | 10.67 − 10.66 | 0.01 |
| Bulk modulus, quasi-harmonic over volume (GPa) | the fit's range | 9.63 − 9.55 | 0.08 |

A value's bar is the root of the sum of the squares of its changes, and at least one in the last place that is printed.

### The polymorph's values

| At 300 K | Value | Error bar | The bar covers |
| --- | --- | --- | --- |
| Volume expansion, first order (10⁻⁶/K) | 63.2 | ±0.6 | supercell, mesh and strain; the two theories |
| Volume expansion, quasi-harmonic over volume (10⁻⁶/K) | 63.8 | ±0.7 | the two theories; the fit's range |
| Grüneisen parameter, αBV/Cv | 0.59 | ±0.01 | supercell, mesh and strain; the two theories |
| Cp (J/(K mol of atoms)) | 23.92 | ±0.01 | supercell, mesh and strain; the expansion's bar |
| Vibrational entropy (J/(K mol of atoms)) | 42.66 | ±0.01 | supercell, mesh and strain |
| Static bulk modulus (GPa) | 10.7 | ±0.1 | supercell, mesh and strain |
| Bulk modulus, quasi-harmonic over volume (GPa) | 9.6 | ±0.1 | the fit's range |
| Cp (J/(g K)) | 0.229 | ±0.001 | supercell, mesh and strain; the expansion's bar |
| Debye temperature of the hot limit, from the mean square frequency (K) | 323 | not calculated | nothing |

The linear expansion of S3 at 300 K, to first order and in 10⁻⁶/K, is:

| Run | Along a | Along b | Along c | Least principal value | Middle | Greatest |
| --- | --- | --- | --- | --- | --- | --- |
| Main | 20.4 | 12.4 | 22.9 | 10.9 | 13.0 | 39.4 |
| Repeated with other settings | 20.5 | 12.5 | 22.9 | 11.1 | 12.9 | 39.3 |

No bar covers anharmonicity beyond the quasi-harmonic level or the functional's error. The potential has no spins, so magnetic order, its heat capacity and its coupling to the lattice are left out. No separate long-range electric term is added to the phonons, so the splitting of longitudinal from transverse optical modes is missing at Γ and rough near it. Values above room temperature assume that the phase survives.

## Thermal conductivity of the lattice of polymorph S3

The phonons here are calculated in the learned interatomic potential that was used for the structure search.

Phonons carry heat in two ways. Each mode travels as a particle until it is scattered, which gives κ = Σ c·v·v·τ/V from its heat capacity c, group velocity v and lifetime τ. Where branches lie closer together than their widths, heat also passes between them like a wave. That second part, the coherence, comes from the terms of the Green–Kubo formula that join two different branches at one wave vector, each weighted by a Lorentzian of their difference in frequency with the sum of their widths. It is negligible in simple crystals, but its share grows with temperature, and it can dominate in large or soft cells. Both need the modes' widths, and so the cubic part of the energy.

### Polymorph S3

The structure (40 atoms in the primitive cell) is at rest in the potential, and its harmonic constants come from a supercell of 1200 atoms.

#### How anharmonic it is

Six supercells were drawn at each temperature from the harmonic phonons' own distribution of displacements, with zero-point motion and without modes under 0.3 THz. The measure is the rms of the force that the harmonic constants miss, over the rms of the whole force. The test's supercell is smaller than the phonons', and has harmonic constants of its own. Perturbation theory is taken here to be rough where that passes 0.4.

| T (K) | All atoms | F | Cr | I | Lu |
| --- | --- | --- | --- | --- | --- |
| 100 | 0.168 | 0.188 | 0.136 | 0.159 | 0.191 |
| 300 | 0.248 | 0.285 | 0.210 | 0.218 | 0.290 |
| 600 | 0.343 | 0.392 | 0.310 | 0.315 | 0.389 |

#### Third-order force constants

Each atom of the primitive cell was moved by ±0.03 Å along each axis, together with each atom within 6.97 Å of it, in a supercell of 160 atoms. That took 64,728 supercells. From the force F on a third atom, Φ = −[F(+,+) − F(+,−) − F(−,+) + F(−,−)]/(4h²), where h is the step. The constants were kept for the 39,178 ordered sets of three atoms, the first in the primitive cell, that all lie within that range of one another. They should not depend on the order of the three, and averaging over the orders changed them by 0.50%. They should also sum to zero over any one atom, since moving the whole crystal costs nothing. The cut-off breaks that rule slightly, and restoring it changed them by 0.49%.

#### Widths

A mode decays into two others, or merges with one, at a rate given by the golden rule, and its width is that rate over 2π. The sum runs over a mesh of 125 wave vectors, of which 63 are distinct, with tetrahedra for the conservation of energy. Natural isotopes add a width that doesn't depend on temperature. Widths here are full widths in THz, and a lifetime is τ = 1/(2π × width). These are the optical modes at Γ. The rule fails for a mode that is wider than its frequency, and overstates the isotopes' width in a flat branch. No separate long-range electric term is added to the phonons, so the splitting of longitudinal from transverse optical modes is missing at Γ and rough near it.

| Mode | THz | Width at 100 K | 300 K | 600 K | From isotopes | Lifetime at 300 K (ps) |
| --- | --- | --- | --- | --- | --- | --- |
| 4 | 0.78 | 0.0044 | 0.0140 | 0.0281 | 0.0000 | 11.4 |
| 5 | 0.80 | 0.0033 | 0.0107 | 0.0215 | 0.0000 | 14.9 |
| 6 | 0.84 | 0.0041 | 0.0128 | 0.0257 | 0.0000 | 12.4 |
| 7 | 0.87 | 0.0038 | 0.0121 | 0.0245 | 0.0000 | 13.1 |
| 8 | 0.88 | 0.0045 | 0.0142 | 0.0286 | 0.0000 | 11.2 |
| 9 | 0.93 | 0.0045 | 0.0142 | 0.0286 | 0.0000 | 11.2 |
| 10 | 0.94 | 0.0046 | 0.0148 | 0.0298 | 0.0000 | 10.8 |
| 11 | 1.07 | 0.0053 | 0.0165 | 0.0333 | 0.0000 | 9.62 |
| 12 | 1.10 | 0.0043 | 0.0136 | 0.0274 | 0.0000 | 11.7 |
| 13 | 1.16 | 0.0058 | 0.0184 | 0.0370 | 0.0000 | 8.66 |
| 14 | 1.22 | 0.0060 | 0.0191 | 0.0384 | 0.0000 | 8.33 |
| 15 | 1.26 | 0.0037 | 0.0120 | 0.0241 | 0.0000 | 13.3 |
| 16 | 1.32 | 0.0061 | 0.0192 | 0.0386 | 0.0000 | 8.30 |
| 17 | 1.33 | 0.0057 | 0.0183 | 0.0368 | 0.0000 | 8.72 |
| 18 | 1.44 | 0.0076 | 0.0238 | 0.0479 | 0.0000 | 6.68 |
| 19 | 1.45 | 0.0064 | 0.0204 | 0.0410 | 0.0000 | 7.80 |
| 20 | 1.48 | 0.0065 | 0.0203 | 0.0407 | 0.0000 | 7.85 |
| 21 | 1.49 | 0.0092 | 0.0292 | 0.0587 | 0.0000 | 5.45 |
| 22 | 1.54 | 0.0048 | 0.0156 | 0.0316 | 0.0000 | 10.2 |
| 23 | 1.56 | 0.0086 | 0.0267 | 0.0536 | 0.0000 | 5.96 |
| 24 | 1.60 | 0.0074 | 0.0232 | 0.0466 | 0.0000 | 6.86 |
| 25 | 1.64 | 0.0122 | 0.0383 | 0.0769 | 0.0000 | 4.16 |
| 26 | 1.65 | 0.0085 | 0.0264 | 0.0531 | 0.0000 | 6.02 |
| 27 | 1.70 | 0.0094 | 0.0295 | 0.0592 | 0.0000 | 5.40 |
| 28 | 1.80 | 0.0058 | 0.0181 | 0.0364 | 0.0000 | 8.78 |
| 29 | 1.84 | 0.0081 | 0.0255 | 0.0512 | 0.0000 | 6.25 |
| 30 | 1.86 | 0.0067 | 0.0215 | 0.0435 | 0.0000 | 7.40 |
| 31 | 1.89 | 0.0080 | 0.0248 | 0.0498 | 0.0000 | 6.43 |
| 32 | 1.90 | 0.0105 | 0.0333 | 0.0670 | 0.0000 | 4.78 |
| 33 | 2.01 | 0.0099 | 0.0305 | 0.0612 | 0.0000 | 5.22 |
| 34 | 2.03 | 0.0077 | 0.0238 | 0.0478 | 0.0000 | 6.68 |
| 35 | 2.05 | 0.0109 | 0.0342 | 0.0686 | 0.0000 | 4.66 |
| 36 | 2.08 | 0.0094 | 0.0290 | 0.0582 | 0.0000 | 5.49 |
| 37 | 2.13 | 0.0075 | 0.0233 | 0.0467 | 0.0000 | 6.84 |
| 38 | 2.19 | 0.0069 | 0.0218 | 0.0437 | 0.0000 | 7.31 |
| 39 | 2.22 | 0.0104 | 0.0317 | 0.0636 | 0.0000 | 5.01 |
| 40 | 2.37 | 0.0151 | 0.0456 | 0.0912 | 0.0000 | 3.49 |
| 41 | 2.46 | 0.0127 | 0.0390 | 0.0782 | 0.0000 | 4.09 |
| 42 | 2.52 | 0.0083 | 0.0256 | 0.0515 | 0.0000 | 6.21 |
| 43 | 2.52 | 0.0127 | 0.0390 | 0.0781 | 0.0000 | 4.08 |
| 44 | 2.57 | 0.0123 | 0.0378 | 0.0760 | 0.0000 | 4.20 |
| 45 | 2.62 | 0.0095 | 0.0302 | 0.0609 | 0.0000 | 5.27 |
| 46 | 2.67 | 0.0104 | 0.0345 | 0.0703 | 0.0000 | 4.61 |
| 47 | 2.70 | 0.0121 | 0.0365 | 0.0731 | 0.0000 | 4.36 |
| 48 | 2.77 | 0.0091 | 0.0281 | 0.0563 | 0.0000 | 5.66 |
| 49 | 2.88 | 0.0102 | 0.0324 | 0.0654 | 0.0000 | 4.91 |
| 50 | 2.91 | 0.0094 | 0.0302 | 0.0610 | 0.0000 | 5.28 |
| 51 | 2.95 | 0.0123 | 0.0379 | 0.0760 | 0.0000 | 4.20 |
| 52 | 2.95 | 0.0159 | 0.0496 | 0.0997 | 0.0000 | 3.21 |
| 53 | 2.96 | 0.0120 | 0.0370 | 0.0742 | 0.0000 | 4.30 |
| 54 | 2.97 | 0.0146 | 0.0473 | 0.0956 | 0.0000 | 3.36 |
| 55 | 3.14 | 0.0101 | 0.0328 | 0.0663 | 0.0000 | 4.85 |
| 56 | 3.18 | 0.0112 | 0.0355 | 0.0715 | 0.0000 | 4.48 |
| 57 | 3.20 | 0.0127 | 0.0395 | 0.0793 | 0.0000 | 4.03 |
| 58 | 3.23 | 0.0085 | 0.0269 | 0.0542 | 0.0000 | 5.91 |
| 59 | 3.24 | 0.0116 | 0.0368 | 0.0741 | 0.0000 | 4.33 |
| 60 | 3.28 | 0.0110 | 0.0356 | 0.0718 | 0.0000 | 4.47 |
| 61 | 3.34 | 0.0139 | 0.0426 | 0.0855 | 0.0000 | 3.74 |
| 62 | 3.37 | 0.0170 | 0.0524 | 0.1053 | 0.0000 | 3.04 |
| 63 | 3.38 | 0.0173 | 0.0540 | 0.1087 | 0.0000 | 2.94 |
| 64 | 3.40 | 0.0110 | 0.0362 | 0.0733 | 0.0000 | 4.40 |
| 65 | 3.42 | 0.0096 | 0.0307 | 0.0619 | 0.0000 | 5.18 |
| 66 | 3.42 | 0.0106 | 0.0331 | 0.0665 | 0.0000 | 4.81 |
| 67 | 3.45 | 0.0102 | 0.0323 | 0.0651 | 0.0000 | 4.93 |
| 68 | 3.47 | 0.0121 | 0.0374 | 0.0752 | 0.0000 | 4.25 |
| 69 | 3.51 | 0.0110 | 0.0349 | 0.0703 | 0.0000 | 4.57 |
| 70 | 3.56 | 0.0115 | 0.0373 | 0.0754 | 0.0000 | 4.27 |
| 71 | 3.57 | 0.0220 | 0.0713 | 0.1441 | 0.0000 | 2.23 |
| 72 | 3.73 | 0.0131 | 0.0402 | 0.0807 | 0.0000 | 3.96 |
| 73 | 3.75 | 0.0137 | 0.0421 | 0.0846 | 0.0000 | 3.78 |
| 74 | 3.79 | 0.0108 | 0.0355 | 0.0719 | 0.0000 | 4.48 |
| 75 | 3.81 | 0.0122 | 0.0395 | 0.0797 | 0.0000 | 4.03 |
| 76 | 3.84 | 0.0139 | 0.0455 | 0.0920 | 0.0000 | 3.50 |
| 77 | 3.88 | 0.0178 | 0.0561 | 0.1128 | 0.0000 | 2.84 |
| 78 | 3.90 | 0.0123 | 0.0368 | 0.0737 | 0.0000 | 4.32 |
| 79 | 3.94 | 0.0151 | 0.0456 | 0.0916 | 0.0000 | 3.49 |
| 80 | 3.94 | 0.0318 | 0.0986 | 0.1980 | 0.0000 | 1.61 |
| 81 | 4.04 | 0.0172 | 0.0524 | 0.1051 | 0.0000 | 3.04 |
| 82 | 4.06 | 0.0155 | 0.0462 | 0.0924 | 0.0000 | 3.44 |
| 83 | 4.36 | 0.0105 | 0.0307 | 0.0614 | 0.0000 | 5.18 |
| 84 | 4.38 | 0.0090 | 0.0264 | 0.0529 | 0.0000 | 6.02 |
| 85 | 4.48 | 0.0228 | 0.0932 | 0.1944 | 0.0000 | 1.71 |
| 86 | 4.64 | 0.0322 | 0.0916 | 0.1822 | 0.0000 | 1.74 |
| 87 | 4.80 | 0.0156 | 0.0448 | 0.0893 | 0.0000 | 3.55 |
| 88 | 5.13 | 0.0297 | 0.1187 | 0.2467 | 0.0000 | 1.34 |
| 89 | 5.18 | 0.0088 | 0.0253 | 0.0504 | 0.0000 | 6.30 |
| 90 | 5.70 | 0.0154 | 0.0528 | 0.1079 | 0.0000 | 3.01 |
| 91 | 6.55 | 0.0217 | 0.0607 | 0.1206 | 0.0337 | 1.69 |
| 92 | 6.58 | 0.0470 | 0.1279 | 0.2533 | 0.0126 | 1.13 |
| 93 | 6.75 | 0.0351 | 0.0934 | 0.1846 | 0.0467 | 1.14 |
| 94 | 6.75 | 0.0338 | 0.0919 | 0.1821 | 0.0243 | 1.37 |
| 95 | 6.76 | 0.0293 | 0.0796 | 0.1577 | 0.0244 | 1.53 |
| 96 | 6.78 | 0.0264 | 0.0724 | 0.1437 | 0.0306 | 1.55 |
| 97 | 6.80 | 0.0275 | 0.0723 | 0.1425 | 0.0038 | 2.09 |
| 98 | 7.00 | 0.0098 | 0.0278 | 0.0553 | 0.0000 | 5.73 |
| 99 | 7.05 | 0.0144 | 0.0385 | 0.0760 | 0.0070 | 3.50 |
| 100 | 7.10 | 0.0203 | 0.0539 | 0.1065 | 0.0044 | 2.73 |
| 101 | 7.19 | 0.0193 | 0.0521 | 0.1031 | 0.0326 | 1.88 |
| 102 | 7.27 | 0.0183 | 0.0486 | 0.0959 | 0.0362 | 1.88 |
| 103 | 7.32 | 0.0145 | 0.0393 | 0.0778 | 0.0508 | 1.77 |
| 104 | 7.41 | 0.0119 | 0.0318 | 0.0628 | 0.1344 | 0.958 |
| 105 | 7.51 | 0.0071 | 0.0192 | 0.0379 | 0.0010 | 7.91 |
| 106 | 7.55 | 0.0126 | 0.0347 | 0.0688 | 0.1043 | 1.14 |
| 107 | 7.66 | 0.0094 | 0.0258 | 0.0512 | 0.0077 | 4.74 |
| 108 | 7.82 | 0.0122 | 0.0335 | 0.0663 | 0.0169 | 3.16 |
| 109 | 9.51 | 0.2433 | 0.5668 | 1.1013 | 0.0000 | 0.281 |
| 110 | 9.79 | 0.0246 | 0.0660 | 0.1310 | 0.0000 | 2.41 |
| 111 | 9.98 | 0.0328 | 0.1031 | 0.2086 | 0.0000 | 1.54 |
| 112 | 10.50 | 0.0234 | 0.0871 | 0.1796 | 0.0000 | 1.83 |
| 113 | 10.59 | 0.0226 | 0.0576 | 0.1133 | 0.0000 | 2.76 |
| 114 | 10.68 | 0.0111 | 0.0378 | 0.0772 | 0.0000 | 4.21 |
| 115 | 11.00 | 0.1467 | 0.3919 | 0.7734 | 0.0000 | 0.406 |
| 116 | 12.61 | 0.0391 | 0.1005 | 0.1969 | 0.0000 | 1.58 |
| 117 | 12.76 | 0.0599 | 0.1622 | 0.3206 | 0.0000 | 0.981 |
| 118 | 13.17 | 0.0351 | 0.0797 | 0.1534 | 0.0000 | 2.00 |
| 119 | 13.25 | 0.0395 | 0.0920 | 0.1776 | 0.0000 | 1.73 |
| 120 | 13.63 | 0.0294 | 0.0663 | 0.1275 | 0.0000 | 2.40 |

Over the whole mesh at 300 K, with the branches numbered by frequency and the means weighted by heat capacity:

| Branch | Mean THz | Heat capacity (kJ/(m³ K)) | Mean speed (km/s) | Mean width (THz) | Particle conductivity (mW/(m K)) |
| --- | --- | --- | --- | --- | --- |
| 1 | 0.39 | 10.0 | 0.888 | 0.0058 | 112.9 |
| 2 | 0.49 | 10.0 | 0.914 | 0.0067 | 123.4 |
| 3 | 0.60 | 10.0 | 0.935 | 0.0084 | 141.2 |
| 4 | 0.69 | 10.1 | 0.562 | 0.0104 | 29.1 |
| 5 | 0.74 | 10.1 | 0.585 | 0.0112 | 29.3 |
| 6 | 0.79 | 10.1 | 0.380 | 0.0121 | 9.2 |
| 7 | 0.84 | 10.1 | 0.374 | 0.0128 | 7.9 |
| 8 | 0.90 | 10.1 | 0.352 | 0.0133 | 7.0 |
| 9 | 0.94 | 10.1 | 0.389 | 0.0139 | 9.1 |
| 10 | 0.98 | 10.1 | 0.437 | 0.0153 | 11.8 |
| 11 | 1.05 | 10.1 | 0.536 | 0.0158 | 14.0 |
| 12 | 1.12 | 10.1 | 0.450 | 0.0157 | 9.7 |
| 13 | 1.17 | 10.1 | 0.396 | 0.0155 | 9.4 |
| 14 | 1.22 | 10.1 | 0.281 | 0.0172 | 3.7 |
| 15 | 1.26 | 10.1 | 0.411 | 0.0173 | 7.7 |
| 16 | 1.30 | 10.1 | 0.264 | 0.0188 | 2.5 |
| 17 | 1.34 | 10.1 | 0.419 | 0.0189 | 8.0 |
| 18 | 1.40 | 10.1 | 0.344 | 0.0200 | 4.4 |
| 19 | 1.43 | 10.1 | 0.261 | 0.0215 | 2.2 |
| 20 | 1.47 | 10.1 | 0.272 | 0.0222 | 2.2 |
| 21 | 1.50 | 10.1 | 0.198 | 0.0231 | 1.1 |
| 22 | 1.53 | 10.1 | 0.187 | 0.0223 | 1.0 |
| 23 | 1.56 | 10.1 | 0.198 | 0.0234 | 1.2 |
| 24 | 1.59 | 10.1 | 0.184 | 0.0238 | 0.9 |
| 25 | 1.64 | 10.1 | 0.174 | 0.0273 | 0.8 |
| 26 | 1.67 | 10.0 | 0.194 | 0.0289 | 1.0 |
| 27 | 1.72 | 10.0 | 0.255 | 0.0292 | 1.5 |
| 28 | 1.78 | 10.0 | 0.324 | 0.0252 | 2.5 |
| 29 | 1.82 | 10.0 | 0.188 | 0.0221 | 1.2 |
| 30 | 1.84 | 10.0 | 0.159 | 0.0232 | 0.8 |
| 31 | 1.87 | 10.0 | 0.252 | 0.0252 | 1.8 |
| 32 | 1.91 | 10.0 | 0.149 | 0.0311 | 0.6 |
| 33 | 1.96 | 10.0 | 0.269 | 0.0256 | 1.9 |
| 34 | 2.01 | 10.0 | 0.291 | 0.0272 | 2.2 |
| 35 | 2.07 | 10.0 | 0.149 | 0.0274 | 0.6 |
| 36 | 2.10 | 10.0 | 0.195 | 0.0301 | 1.0 |
| 37 | 2.14 | 10.0 | 0.186 | 0.0312 | 0.9 |
| 38 | 2.17 | 10.0 | 0.170 | 0.0295 | 0.7 |
| 39 | 2.28 | 10.0 | 0.403 | 0.0294 | 3.7 |
| 40 | 2.38 | 10.0 | 0.258 | 0.0348 | 1.4 |
| 41 | 2.43 | 10.0 | 0.270 | 0.0363 | 1.2 |
| 42 | 2.47 | 10.0 | 0.249 | 0.0362 | 1.0 |
| 43 | 2.53 | 10.0 | 0.250 | 0.0350 | 1.2 |
| 44 | 2.58 | 10.0 | 0.243 | 0.0348 | 1.2 |
| 45 | 2.63 | 10.0 | 0.194 | 0.0351 | 1.4 |
| 46 | 2.67 | 10.0 | 0.213 | 0.0359 | 0.9 |
| 47 | 2.74 | 9.9 | 0.363 | 0.0318 | 2.8 |
| 48 | 2.78 | 9.9 | 0.285 | 0.0346 | 1.6 |
| 49 | 2.84 | 9.9 | 0.276 | 0.0349 | 1.4 |
| 50 | 2.88 | 9.9 | 0.224 | 0.0388 | 0.8 |
| 51 | 2.94 | 9.9 | 0.150 | 0.0359 | 0.5 |
| 52 | 2.96 | 9.9 | 0.148 | 0.0408 | 0.4 |
| 53 | 2.98 | 9.9 | 0.117 | 0.0417 | 0.2 |
| 54 | 2.99 | 9.9 | 0.103 | 0.0439 | 0.2 |
| 55 | 3.16 | 9.9 | 0.070 | 0.0354 | 0.1 |
| 56 | 3.17 | 9.9 | 0.061 | 0.0392 | 0.1 |
| 57 | 3.20 | 9.9 | 0.094 | 0.0395 | 0.1 |
| 58 | 3.22 | 9.9 | 0.091 | 0.0384 | 0.1 |
| 59 | 3.26 | 9.9 | 0.115 | 0.0345 | 0.3 |
| 60 | 3.28 | 9.9 | 0.096 | 0.0377 | 0.2 |
| 61 | 3.32 | 9.9 | 0.134 | 0.0495 | 0.2 |
| 62 | 3.35 | 9.9 | 0.110 | 0.0444 | 0.2 |
| 63 | 3.37 | 9.9 | 0.096 | 0.0451 | 0.1 |
| 64 | 3.39 | 9.9 | 0.097 | 0.0414 | 0.2 |
| 65 | 3.40 | 9.9 | 0.106 | 0.0387 | 0.2 |
| 66 | 3.42 | 9.9 | 0.101 | 0.0387 | 0.2 |
| 67 | 3.45 | 9.9 | 0.127 | 0.0363 | 0.3 |
| 68 | 3.47 | 9.9 | 0.119 | 0.0385 | 0.2 |
| 69 | 3.49 | 9.9 | 0.079 | 0.0342 | 0.1 |
| 70 | 3.55 | 9.8 | 0.067 | 0.0353 | 0.1 |
| 71 | 3.63 | 9.8 | 0.287 | 0.0579 | 0.9 |
| 72 | 3.73 | 9.8 | 0.089 | 0.0399 | 0.1 |
| 73 | 3.75 | 9.8 | 0.073 | 0.0364 | 0.1 |
| 74 | 3.78 | 9.8 | 0.067 | 0.0409 | 0.1 |
| 75 | 3.80 | 9.8 | 0.039 | 0.0348 | 0.0 |
| 76 | 3.86 | 9.8 | 0.080 | 0.0429 | 0.1 |
| 77 | 3.88 | 9.8 | 0.063 | 0.0481 | 0.1 |
| 78 | 3.92 | 9.8 | 0.066 | 0.0547 | 0.1 |
| 79 | 3.95 | 9.8 | 0.092 | 0.0595 | 0.1 |
| 80 | 3.96 | 9.8 | 0.091 | 0.0736 | 0.1 |
| 81 | 4.04 | 9.8 | 0.181 | 0.0528 | 0.4 |
| 82 | 4.10 | 9.8 | 0.150 | 0.0523 | 0.3 |
| 83 | 4.35 | 9.7 | 0.157 | 0.0321 | 0.5 |
| 84 | 4.36 | 9.7 | 0.153 | 0.0421 | 0.4 |
| 85 | 4.48 | 9.7 | 0.099 | 0.0894 | 0.1 |
| 86 | 4.58 | 9.7 | 0.303 | 0.0864 | 0.7 |
| 87 | 4.87 | 9.6 | 0.388 | 0.0472 | 2.1 |
| 88 | 5.07 | 9.6 | 0.339 | 0.1013 | 1.1 |
| 89 | 5.32 | 9.5 | 0.730 | 0.0442 | 7.0 |
| 90 | 5.67 | 9.4 | 0.688 | 0.0529 | 5.2 |
| 91 | 6.56 | 9.2 | 0.095 | 0.1044 | 0.1 |
| 92 | 6.61 | 9.2 | 0.118 | 0.1350 | 0.1 |
| 93 | 6.74 | 9.2 | 0.111 | 0.1046 | 0.1 |
| 94 | 6.76 | 9.2 | 0.042 | 0.1360 | 0.0 |
| 95 | 6.78 | 9.2 | 0.092 | 0.1332 | 0.0 |
| 96 | 6.80 | 9.2 | 0.158 | 0.1032 | 0.2 |
| 97 | 6.86 | 9.2 | 0.218 | 0.0769 | 0.3 |
| 98 | 7.05 | 9.1 | 0.196 | 0.0527 | 0.4 |
| 99 | 7.09 | 9.1 | 0.197 | 0.0570 | 0.5 |
| 100 | 7.16 | 9.1 | 0.148 | 0.0780 | 0.2 |
| 101 | 7.19 | 9.1 | 0.135 | 0.0825 | 0.1 |
| 102 | 7.28 | 9.0 | 0.125 | 0.0745 | 0.1 |
| 103 | 7.33 | 9.0 | 0.117 | 0.0822 | 0.1 |
| 104 | 7.40 | 9.0 | 0.104 | 0.1299 | 0.0 |
| 105 | 7.49 | 9.0 | 0.137 | 0.0628 | 0.2 |
| 106 | 7.55 | 9.0 | 0.072 | 0.1095 | 0.0 |
| 107 | 7.64 | 8.9 | 0.118 | 0.0632 | 0.1 |
| 108 | 7.80 | 8.9 | 0.244 | 0.0496 | 0.6 |
| 109 | 9.55 | 8.4 | 0.237 | 0.3338 | 0.1 |
| 110 | 9.72 | 8.3 | 0.372 | 0.1215 | 0.6 |
| 111 | 10.14 | 8.2 | 0.858 | 0.1046 | 3.9 |
| 112 | 10.48 | 8.0 | 0.315 | 0.0690 | 1.7 |
| 113 | 10.56 | 8.0 | 0.211 | 0.0550 | 0.8 |
| 114 | 10.65 | 8.0 | 0.123 | 0.0579 | 0.1 |
| 115 | 11.25 | 7.8 | 1.539 | 0.2134 | 7.9 |
| 116 | 12.24 | 7.4 | 2.121 | 0.1343 | 15.1 |
| 117 | 13.00 | 7.1 | 0.620 | 0.0795 | 2.7 |
| 118 | 13.16 | 7.1 | 0.093 | 0.0637 | 0.1 |
| 119 | 13.33 | 7.0 | 0.536 | 0.0938 | 1.5 |
| 120 | 13.59 | 6.9 | 0.328 | 0.0674 | 0.8 |

The heat capacity comes to 1.15 MJ/(m³ K), and the last column to 0.647 W/(m K). The mean mode moves at 0.26 km/s and has a width of 0.049 THz, against a mean spacing between branches of 13.64/120 = 0.11 THz. Weighted by the particle conductivity, the median speed is 1.16 km/s, the median lifetime 23 ps and the median mean free path 30 nm.

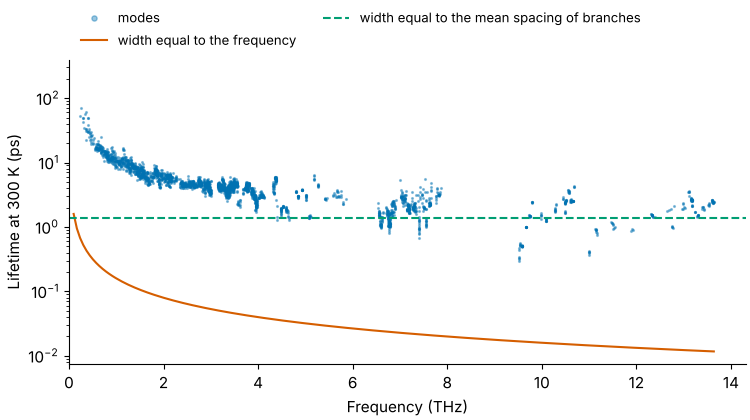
The lifetimes at 300 K of 2,500 modes of S3, picked at random from the mesh's distinct wave vectors. Modes below the dashed line overlap their neighbours, as do some above it where branches crowd. Below the solid line a mode would hardly oscillate, and none of those drawn lies there.

#### The conductivity

Conductivities are in W/(m K). x, y and z are the Cartesian axes in which the conventional cell's unit vectors are a = (1.000, 0.001, 0.000), b = (0.188, 0.982, −0.001), c = (0.262, 0.276, 0.925).

| T (K) | xx | yy | zz | yz | xz | xy | Mean as particles | Mean between branches | Mean in total | Width ÷ frequency, capped at 100%, mean by heat capacity |
| --- | --- | --- | --- | --- | --- | --- | --- | --- | --- | --- |
| 50 | 3.754 | 5.357 | 3.232 | −0.295 | 1.987 | 0.461 | 4.093 | 0.021 | 4.114 | 0.2% |
| 100 | 1.735 | 2.617 | 1.493 | −0.138 | 0.909 | 0.240 | 1.904 | 0.044 | 1.948 | 0.4% |
| 150 | 1.156 | 1.837 | 0.993 | −0.094 | 0.605 | 0.176 | 1.269 | 0.060 | 1.329 | 0.6% |
| 200 | 0.882 | 1.454 | 0.755 | −0.073 | 0.461 | 0.144 | 0.959 | 0.071 | 1.030 | 0.8% |
| 300 | 0.617 | 1.057 | 0.526 | −0.053 | 0.323 | 0.107 | 0.647 | 0.086 | 0.733 | 1.2% |
| 400 | 0.488 | 0.850 | 0.416 | −0.043 | 0.257 | 0.086 | 0.488 | 0.096 | 0.585 | 1.7% |
| 500 | 0.413 | 0.723 | 0.351 | −0.037 | 0.218 | 0.073 | 0.392 | 0.104 | 0.496 | 2.1% |
| 600 | 0.364 | 0.637 | 0.310 | −0.033 | 0.193 | 0.064 | 0.327 | 0.110 | 0.437 | 2.5% |
| 750 | 0.317 | 0.551 | 0.269 | −0.029 | 0.168 | 0.055 | 0.262 | 0.117 | 0.379 | 3.1% |
| 900 | 0.286 | 0.494 | 0.243 | −0.026 | 0.151 | 0.048 | 0.219 | 0.123 | 0.341 | 3.7% |

At 300 K the principal values are 0.230, 0.887 and 1.08, and the terms between branches give 12% of the mean. From 300 to 600 K the mean goes as T to the power −0.75, where particles with a classical heat capacity would give −1. The value at 50 K hangs on few modes, and is the least sure.

With the heat capacity C, the mean conductivity gives the diffusivity κ/C, which sets how fast a change of temperature spreads, and the effusivity √(κC), which sets how much heat a surface takes up.

| T (K) | κ (W/(m K)) | C (MJ/(m³ K)) | Diffusivity (mm²/s) | Effusivity (W √s/(m² K)) |
| --- | --- | --- | --- | --- |
| 100 | 1.95 | 0.876 | 2.22 | 1310 |
| 300 | 0.733 | 1.15 | 0.638 | 920 |
| 600 | 0.437 | 1.20 | 0.365 | 720 |

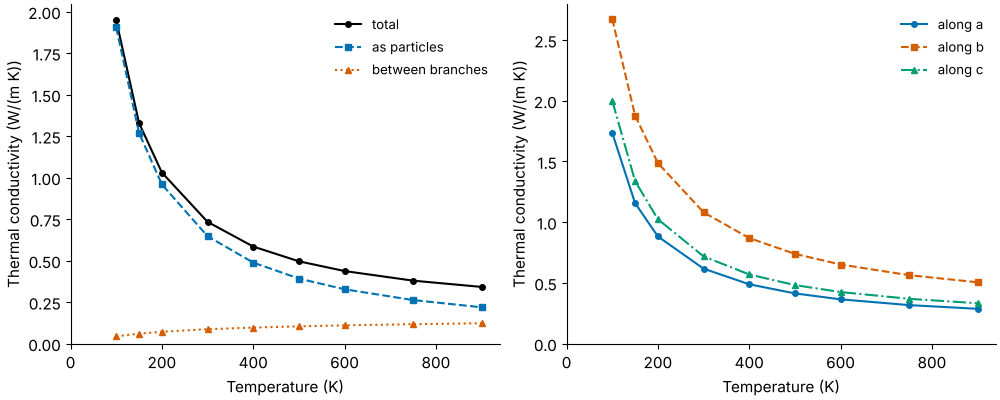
The lattice's thermal conductivity of S3, from the first run (on a mesh, with Lorentzian lines), as the mean over directions with its two parts (left), and in total along the conventional cell's axes (right).

#### Which phonons carry it

| Frequency (THz) | Particle conductivity at 300 K (mW/(m K)) |
| --- | --- |
| 0.00 to 0.68 | 396.8 |
| 0.68 to 1.36 | 138.9 |
| 1.36 to 2.05 | 27.6 |
| 2.05 to 2.73 | 15.6 |
| 2.73 to 3.41 | 9.2 |
| 3.41 to 4.09 | 3.0 |
| 4.09 to 4.77 | 1.8 |
| 4.77 to 5.46 | 10.2 |
| 5.46 to 6.14 | 5.2 |
| 6.14 to 6.82 | 0.4 |
| 6.82 to 7.50 | 2.1 |
| 7.50 to 8.18 | 0.8 |
| 8.18 to 8.87 | 0.0 |
| 8.87 to 9.55 | 0.0 |
| 9.55 to 10.23 | 2.3 |
| 10.23 to 10.91 | 4.9 |
| 10.91 to 11.59 | 7.9 |
| 11.59 to 12.27 | 5.9 |
| 12.27 to 12.96 | 9.4 |
| 12.96 to 13.64 | 4.9 |

| Mean free path up to (nm) | Share of the particle conductivity |
| --- | --- |
| 0.48 | 0.6% |
| 0.96 | 2.1% |
| 1.9 | 6.9% |
| 3.9 | 18.1% |
| 7.7 | 25.8% |
| 15 | 37.2% |
| 31 | 51.7% |
| 62 | 70.0% |
| 124 | 87.8% |

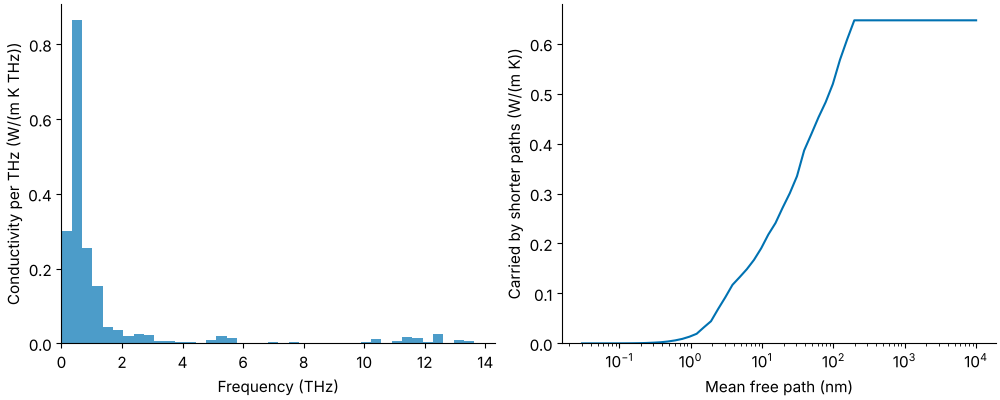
Which phonons of S3 carry the particle part of the conductivity at 300 K, by frequency (left) and accumulated over mean free path (right). Half of it comes from under 0.6 THz, and half from paths shorter than 30 nm.

Walls a distance L apart add a rate of about v/L to each mode. This is the mean conductivity with them, taking the terms between branches as unchanged, beside that of an isotopically pure crystal.

| T (K) | Large crystal | L = 10 nm | L = 30 nm | L = 100 nm | L = 1,000 nm | No isotopes |
| --- | --- | --- | --- | --- | --- | --- |
| 100 | 1.95 | 0.376 | 0.645 | 1.03 | 1.70 | 1.95 |
| 300 | 0.733 | 0.319 | 0.436 | 0.565 | 0.704 | 0.735 |
| 600 | 0.437 | 0.267 | 0.327 | 0.383 | 0.429 | 0.438 |

#### Convergence

At 300 K, as means over directions in W/(m K):

| Run | Wave vectors | Range of the constants (Å) | As particles | Between branches | Total |
| --- | --- | --- | --- | --- | --- |
| Main | 125 | 6.97 | 0.647 | 0.086 | 0.733 |
| Coarser mesh | 48 | 6.97 | 0.532 | 0.109 | 0.642 |
| Coarser mesh and shorter range | 48 | 5.72 | 0.516 | 0.110 | 0.626 |

The runs' differences give an error bar on the mean at 300 K. Where the finer mesh gives more, what a mesh misses is taken to go as its spacing.

| Source | Arithmetic | Change (W/(m K)) |
| --- | --- | --- |
| Mesh, carried on to an endless one | (0.733 − 0.642)/(∛(125/48) − 1) | 0.242 |
| Range of the constants | 0.626 − 0.642 | −0.016 |

The root of the sum of their squares is 0.243 W/(m K).

A finite mesh misses the longest sound waves, and relaxation times treat collisions that keep the crystal momentum as if they resisted the flow. Both tend to make the value too low, and leaving out four-phonon scattering and defects makes it too high.

### The polymorph's values

At 300 K the mean is 0.73 ± 0.24 W/(m K). That bar is the mean's alone, and covers the mesh and the range of the third-order constants, but those constants weren't tested against DFT for S3. It doesn't cover the harmonic supercell's size, four-phonon scattering, the shift of frequencies with temperature or defects, which may matter more.

At 300 K S3 conducts 0.617, 1.08 and 0.718 W/(m K) along its conventional axes a, b and c. Half of its particle part comes from mean free paths under 30 nm, and grains of 30 nm would bring the mean down to 0.436 W/(m K).

In S3 a coarser mesh changes the value at 300 K by −12%, so it isn't converged to better than that. The potential has no spins, so magnetic order, its heat capacity and its coupling to the lattice are left out. No separate long-range electric term is added to the phonons, so the splitting of longitudinal from transverse optical modes is missing at Γ and rough near it. The values are for a perfect crystal, and assume that the phase survives at each temperature.



Further known sources of error: the mesh of k-points or wave vectors.

## Inelastic neutron scattering of polymorph S3

The phonons here are calculated in the learned interatomic potential that was used for the structure search.

A neutron that creates a phonon loses that phonon's energy, so the scattering at each momentum transfer Q maps the spectrum. For one mode of angular frequency ω and eigenvector e, the strength is |Σ b·exp(−Q·U·Q/2)·(Q·e)/√m|²·(n + 1)·ħ/(2ω). Σ runs over the primitive cell's N atoms, b is the natural element's coherent scattering length in pymatgen's table, U the atom's mean square displacement, m its mass and n the mode's occupation. The dynamical matrix is taken at Q with the atoms' positions in its phases, so e already holds the phase factor through which the atoms interfere. S(Q, E) is the sum of the strengths in an energy bin, averaged over the directions of Q, and divided by N and by the bin's width. Modes under 0.1 THz are left out.

### Polymorph S3

The phonons are the learned potential's, from a supercell of 1200 atoms. In each of 40 shells of Q, 0.25 1/Å thick, 100 vectors were drawn at random. The table gives S(Q, E) in thousandths of fm² per meV and atom, averaged over ranges of Q in 1/Å. Empty rows are skipped. Below the optical modes the scattering comes from few of the vectors, and is the least sure. Warming fills the low modes, but its thermal factor also weakens every one-phonon line, so the warm spectrum can lie under the cold one at high energies.

| Energy (meV) | 20 K, Q 0 to 2 | 20 K, Q 2 to 4 | 20 K, Q 4 to 6 | 20 K, Q 6 to 8 | 20 K, Q 8 to 10 | 300 K, Q 2 to 10 |
| --- | --- | --- | --- | --- | --- | --- |
| 0.0 to 1.5 | 3.3 | 25.0 | 84.9 | 146.7 | 222.6 | 497.8 |
| 1.5 to 2.9 | 6.3 | 65.4 | 153.4 | 296.6 | 418.3 | 718.1 |
| 2.9 to 4.4 | 6.9 | 68.1 | 155.5 | 297.0 | 461.1 | 565.6 |
| 4.4 to 5.9 | 4.8 | 47.1 | 111.9 | 220.8 | 314.3 | 308.8 |
| 5.9 to 7.3 | 4.7 | 40.6 | 99.4 | 180.8 | 277.8 | 214.5 |
| 7.3 to 8.8 | 3.2 | 28.3 | 70.3 | 129.8 | 202.7 | 137.2 |
| 8.8 to 10.3 | 1.7 | 15.6 | 41.7 | 74.2 | 112.5 | 70.2 |
| 10.3 to 11.7 | 1.7 | 16.5 | 46.2 | 78.5 | 120.0 | 68.4 |
| 11.7 to 13.2 | 2.2 | 18.6 | 49.9 | 91.0 | 128.9 | 68.5 |
| 13.2 to 14.7 | 5.0 | 37.2 | 95.8 | 167.1 | 239.0 | 113.8 |
| 14.7 to 16.1 | 2.7 | 16.7 | 43.8 | 82.7 | 117.9 | 51.0 |
| 16.1 to 17.6 | 2.0 | 11.4 | 28.1 | 49.6 | 79.2 | 30.5 |
| 17.6 to 19.1 | 3.0 | 19.0 | 44.8 | 77.2 | 108.0 | 39.5 |
| 19.1 to 20.5 | 0.3 | 3.0 | 6.5 | 12.2 | 21.6 | 7.2 |
| 20.5 to 22.0 | 0.9 | 6.9 | 16.0 | 27.6 | 39.5 | 13.4 |
| 22.0 to 23.5 | 0.9 | 6.3 | 14.1 | 23.4 | 31.1 | 10.1 |
| 23.5 to 24.9 | 0.4 | 2.3 | 5.8 | 10.1 | 16.7 | 4.4 |
| 26.4 to 27.9 | 0.5 | 2.7 | 6.2 | 11.8 | 19.0 | 6.8 |
| 27.9 to 29.3 | 1.3 | 6.0 | 14.1 | 28.1 | 41.8 | 15.3 |
| 29.3 to 30.8 | 1.0 | 5.2 | 12.8 | 25.2 | 36.9 | 13.6 |
| 30.8 to 32.3 | 0.5 | 3.0 | 7.5 | 14.3 | 20.5 | 7.4 |
| 32.3 to 33.7 | 0.1 | 0.5 | 1.0 | 2.2 | 3.3 | 1.1 |
| 38.1 to 39.6 | 0.4 | 3.1 | 9.1 | 13.1 | 17.5 | 4.8 |
| 39.6 to 41.1 | 0.8 | 5.6 | 13.3 | 22.6 | 28.7 | 7.8 |
| 41.1 to 42.5 | 0.3 | 2.5 | 7.3 | 12.9 | 17.1 | 4.4 |
| 42.5 to 44.0 | 1.3 | 10.1 | 26.6 | 42.8 | 58.8 | 15.6 |
| 44.0 to 45.5 | 0.3 | 2.2 | 5.8 | 8.4 | 15.5 | 3.6 |
| 45.5 to 46.9 | 0.3 | 2.3 | 6.3 | 10.2 | 13.7 | 3.7 |
| 46.9 to 48.4 | 0.2 | 1.1 | 2.8 | 5.5 | 8.2 | 1.9 |
| 48.4 to 49.9 | 0.2 | 1.1 | 2.7 | 4.8 | 6.6 | 1.7 |
| 49.9 to 51.3 | 0.2 | 0.9 | 2.4 | 4.7 | 6.7 | 1.5 |
| 51.3 to 52.8 | 0.2 | 1.0 | 2.8 | 5.3 | 7.7 | 1.7 |
| 52.8 to 54.3 | 0.6 | 2.5 | 6.9 | 11.4 | 17.2 | 3.9 |
| 54.3 to 55.7 | 1.4 | 5.9 | 17.1 | 30.1 | 44.8 | 9.8 |
| 55.7 to 57.2 | 0.7 | 3.1 | 7.9 | 14.0 | 18.9 | 4.6 |

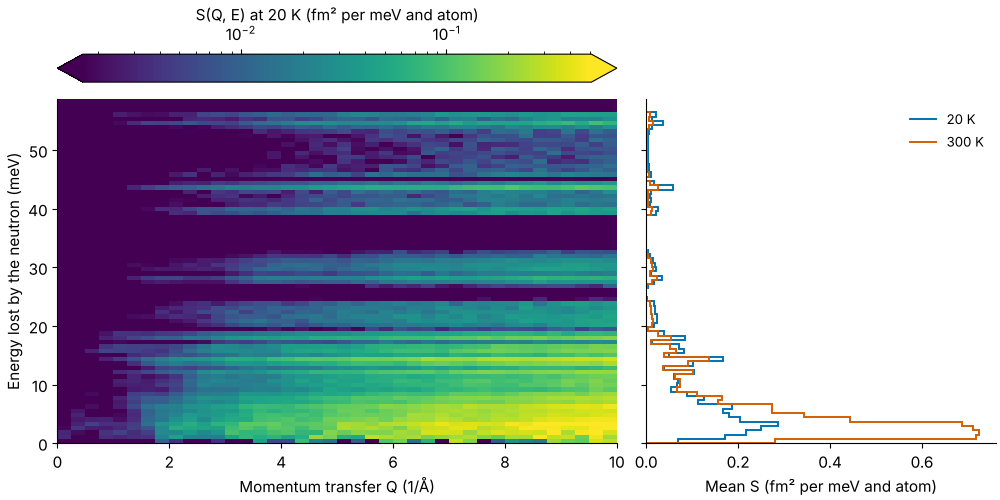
The coherent one-phonon scattering by a powder of S3 at 20 K (left, on a logarithmic scale), and its mean over Q from 2 to 10 1/Å at two temperatures (right). The speckle comes from sampling 100 vectors in each shell of Q.

These are the peaks of the mean spectrum at 20 K. A peak is a bin, 0.73 meV wide, that stands over three combined standard errors above the dip between it and any higher one. The search starts after the first bin that lies wholly above 0.1 THz, and at most the ten highest are listed.

| Energy (meV) | THz | S (fm² per meV and atom) | Standard error of S over ten batches of directions |
| --- | --- | --- | --- |
| 3.3 | 0.80 | 0.2864 | ±0.0096 |
| 6.2 | 1.51 | 0.1876 | ±0.0028 |
| 7.7 | 1.86 | 0.1262 | ±0.0014 |
| 10.6 | 2.57 | 0.0699 | ±0.0016 |
| 12.1 | 2.93 | 0.1049 | ±0.0021 |
| 14.3 | 3.46 | 0.1680 | ±0.0020 |
| 15.8 | 3.81 | 0.0818 | ±0.0013 |
| 18.0 | 4.34 | 0.0850 | ±0.0019 |
| 43.6 | 10.55 | 0.0583 | ±0.0006 |
| 54.6 | 13.21 | 0.0363 | ±0.0007 |

### Limits

The bars cover the sampling alone. Incoherent scattering, absorption, scattering by several phonons and the modes' widths are left out, as is which Q and E an instrument can reach. No separate long-range electric term is added to the phonons, so the splitting of longitudinal from transverse optical modes is missing at Γ and rough near it. The potential has no spins, and magnetic scattering is left out.

## Local structure and the atoms' vibrations of polymorph S3

The phonons here are calculated in the learned interatomic potential that was used for the structure search.

Total scattering and X-ray absorption fine structure see distances between atoms, blurred by vibration. Neighbours tend to move together, so the blur is less than their separate motions would give. For two atoms joined by the unit vector d, the mean square relative displacement is σ² = d·U₁·d + d·U₂·d − 2⟨(d·u₁)(d·u₂)⟩, where U is an atom's own mean square displacement and the last term is summed over all the phonons with their phases.

### Polymorph S3

The phonons are the learned potential's, from a supercell of 1200 atoms and a mesh of 8×8×8 wave vectors. Distances are those of its static structure, with no thermal expansion.

#### Near contacts

Each row is a set of contacts that symmetry makes equal, in the first shell of its two elements. Two elements are listed if their shortest distance is within 1.25 times the larger of their nearest-neighbour distances. A shell ends at the widest gap in their distances that begins within 1.35 times the shortest. σ² is in Å². The last column is the share of the two atoms' separate motion at 300 K that their moving together removes.

| Pair | Length (Å) | In the primitive cell | σ² at 20 K | σ² at 100 K | σ² at 200 K | σ² at 300 K | σ² at 450 K | σ² at 600 K | Correlation |
| --- | --- | --- | --- | --- | --- | --- | --- | --- | --- |
| F–F | 2.491 | 1 | 0.0044 | 0.0045 | 0.0052 | 0.0064 | 0.0085 | 0.0108 | 87% |
| F–F | 2.495 | 1 | 0.0044 | 0.0045 | 0.0052 | 0.0064 | 0.0086 | 0.0109 | 86% |
| F–F | 3.140 | 2 | 0.0070 | 0.0098 | 0.0152 | 0.0213 | 0.0308 | 0.0405 | 56% |
| F–F | 3.162 | 2 | 0.0070 | 0.0098 | 0.0152 | 0.0213 | 0.0309 | 0.0406 | 55% |
| I–F | 3.252 | 2 | 0.0041 | 0.0049 | 0.0071 | 0.0097 | 0.0140 | 0.0183 | 79% |
| Lu–F | 2.119 | 2 | 0.0026 | 0.0026 | 0.0030 | 0.0037 | 0.0049 | 0.0063 | 91% |
| Lu–F | 2.121 | 2 | 0.0026 | 0.0026 | 0.0030 | 0.0037 | 0.0050 | 0.0064 | 91% |
| Lu–F | 2.134 | 2 | 0.0026 | 0.0026 | 0.0031 | 0.0038 | 0.0050 | 0.0064 | 91% |
| Lu–F | 2.136 | 2 | 0.0026 | 0.0026 | 0.0031 | 0.0038 | 0.0051 | 0.0065 | 91% |
| Lu–F | 2.150 | 2 | 0.0027 | 0.0028 | 0.0033 | 0.0042 | 0.0056 | 0.0072 | 90% |
| Lu–F | 2.152 | 2 | 0.0027 | 0.0028 | 0.0034 | 0.0042 | 0.0057 | 0.0073 | 90% |
| Cr–I | 2.698 | 2 | 0.0022 | 0.0025 | 0.0037 | 0.0052 | 0.0075 | 0.0098 | 84% |
| Cr–I | 2.701 | 2 | 0.0022 | 0.0026 | 0.0038 | 0.0053 | 0.0076 | 0.0100 | 83% |
| Cr–I | 2.706 | 2 | 0.0022 | 0.0027 | 0.0040 | 0.0055 | 0.0080 | 0.0105 | 84% |
| Cr–I | 2.706 | 2 | 0.0022 | 0.0026 | 0.0039 | 0.0054 | 0.0078 | 0.0103 | 84% |
| Cr–I | 2.708 | 2 | 0.0022 | 0.0026 | 0.0039 | 0.0054 | 0.0079 | 0.0104 | 83% |
| Cr–I | 2.711 | 2 | 0.0022 | 0.0027 | 0.0040 | 0.0055 | 0.0080 | 0.0105 | 84% |
| Cr–I | 2.711 | 2 | 0.0022 | 0.0027 | 0.0040 | 0.0055 | 0.0080 | 0.0106 | 85% |
| Cr–I | 2.716 | 2 | 0.0022 | 0.0027 | 0.0041 | 0.0057 | 0.0082 | 0.0108 | 85% |
| Cr–I | 2.717 | 2 | 0.0023 | 0.0027 | 0.0041 | 0.0057 | 0.0083 | 0.0109 | 85% |
| Cr–I | 2.719 | 2 | 0.0023 | 0.0027 | 0.0041 | 0.0058 | 0.0083 | 0.0110 | 82% |
| Cr–I | 2.720 | 2 | 0.0023 | 0.0028 | 0.0041 | 0.0058 | 0.0084 | 0.0110 | 83% |
| Cr–I | 2.723 | 2 | 0.0023 | 0.0028 | 0.0042 | 0.0059 | 0.0085 | 0.0112 | 84% |
| Cr–I | 2.724 | 2 | 0.0023 | 0.0028 | 0.0042 | 0.0059 | 0.0086 | 0.0113 | 83% |
| Cr–I | 2.725 | 2 | 0.0023 | 0.0028 | 0.0042 | 0.0059 | 0.0086 | 0.0113 | 83% |
| Cr–I | 2.727 | 2 | 0.0023 | 0.0028 | 0.0042 | 0.0058 | 0.0084 | 0.0111 | 83% |
| Cr–I | 2.730 | 2 | 0.0023 | 0.0028 | 0.0042 | 0.0059 | 0.0086 | 0.0113 | 84% |
| Cr–I | 2.742 | 2 | 0.0024 | 0.0029 | 0.0044 | 0.0062 | 0.0090 | 0.0119 | 83% |
| Cr–I | 2.758 | 2 | 0.0024 | 0.0031 | 0.0047 | 0.0067 | 0.0097 | 0.0128 | 81% |
| Lu–I | 2.949 | 2 | 0.0017 | 0.0024 | 0.0040 | 0.0058 | 0.0085 | 0.0113 | 85% |
| Lu–I | 2.962 | 2 | 0.0018 | 0.0025 | 0.0043 | 0.0062 | 0.0091 | 0.0121 | 87% |
| Lu–I | 2.963 | 2 | 0.0018 | 0.0025 | 0.0043 | 0.0063 | 0.0093 | 0.0123 | 85% |
| Lu–I | 2.969 | 2 | 0.0018 | 0.0026 | 0.0045 | 0.0065 | 0.0096 | 0.0127 | 87% |
| Lu–I | 2.981 | 2 | 0.0018 | 0.0026 | 0.0044 | 0.0063 | 0.0094 | 0.0124 | 85% |
| Lu–I | 2.985 | 2 | 0.0018 | 0.0026 | 0.0044 | 0.0064 | 0.0095 | 0.0126 | 85% |

Where a shell is narrow, a measurement sees its thermal σ² and the static variance of its lengths added together. By kind, and split at any gap of over 0.2 Å, these are:

| Pair | Contacts in the primitive cell | Mean length (Å) | Static variance (Å²) | Thermal σ² at 20 K (Å²) | At 300 K | Range of lengths (Å) | Range of σ² at 300 K |
| --- | --- | --- | --- | --- | --- | --- | --- |
| F–F from 2.49 Å | 2 | 2.493 | 0.0000 | 0.0044 | 0.0064 | 2.491 to 2.495 | 0.0064 to 0.0064 |
| F–F from 3.14 Å | 4 | 3.151 | 0.0001 | 0.0070 | 0.0213 | 3.140 to 3.162 | 0.0213 to 0.0213 |
| I–F | 2 | 3.252 | 0.0000 | 0.0041 | 0.0097 | 3.252 to 3.252 | 0.0097 to 0.0097 |
| Lu–F | 12 | 2.135 | 0.0002 | 0.0026 | 0.0039 | 2.119 to 2.152 | 0.0037 to 0.0042 |
| Cr–I | 36 | 2.719 | 0.0002 | 0.0023 | 0.0057 | 2.698 to 2.758 | 0.0052 to 0.0067 |
| Lu–I | 12 | 2.968 | 0.0001 | 0.0018 | 0.0062 | 2.949 to 2.985 | 0.0058 to 0.0065 |

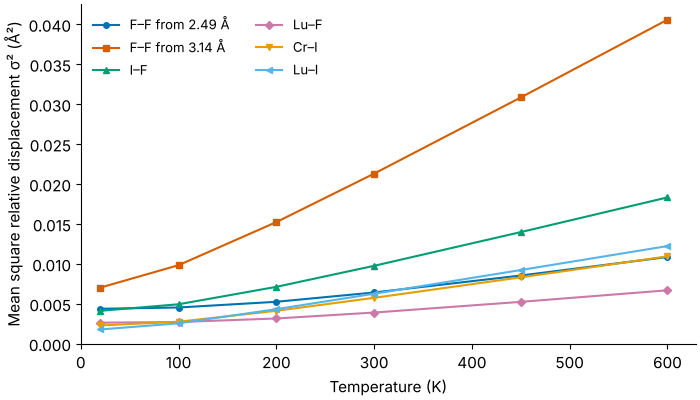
The mean σ² of each kind of near contact in S3. A stiff bond has a small value that rises slowly.

#### Pair distribution

Every pair within 13.5 Å adds a Gaussian of variance σ² at its distance. With ρᵢⱼ(r) the pairs of two elements per Å and per atom, each counted from both of its atoms, ρ the atoms per Å³ and w an element's weight, G(r) = Σ wᵢ·wⱼ·ρᵢⱼ(r)/(⟨w⟩²·r) − 4πr·ρ. Here ρ = 1/34.143. For X-rays w is taken as the atomic number, and for neutrons it is the natural element's scattering length in pymatgen's table. At 300 K, in 1/Å²:

| r (Å) | X-rays | neutrons |
| --- | --- | --- |
| 1.20 | −0.44 | −0.44 |
| 1.30 | −0.48 | −0.48 |
| 1.40 | −0.52 | −0.52 |
| 1.50 | −0.55 | −0.55 |
| 1.60 | −0.59 | −0.59 |
| 1.70 | −0.63 | −0.63 |
| 1.80 | −0.66 | −0.66 |
| 1.90 | −0.70 | −0.70 |
| 2.00 | −0.67 | −0.46 |
| 2.10 | −0.26 | 1.49 |
| 2.20 | −0.47 | 0.67 |
| 2.30 | −0.83 | −0.74 |
| 2.40 | −0.88 | −0.76 |
| 2.50 | −0.87 | −0.65 |
| 2.60 | −0.23 | −0.12 |
| 2.70 | 1.24 | 1.34 |
| 2.80 | 0.45 | 0.44 |
| 2.90 | 0.49 | 0.11 |
| 3.00 | 0.70 | 0.28 |
| 3.10 | −0.64 | −0.57 |
| 3.20 | −1.11 | −0.85 |
| 3.30 | −1.16 | −0.94 |
| 3.40 | −0.93 | −0.86 |
| 3.50 | −0.61 | −0.60 |
| 3.60 | −0.26 | −0.23 |
| 3.70 | 1.30 | 1.00 |
| 3.80 | 2.80 | 2.14 |
| 3.90 | 2.86 | 2.21 |
| 4.00 | 2.03 | 1.53 |
| 4.10 | 1.09 | 0.78 |
| 4.20 | 0.35 | 0.25 |
| 4.30 | −0.25 | −0.33 |
| 4.40 | −0.68 | −0.75 |
| 4.50 | −0.89 | −0.85 |
| 4.60 | −0.86 | −0.70 |
| 4.70 | −0.64 | −0.40 |
| 4.80 | −0.41 | −0.16 |
| 4.90 | −0.38 | −0.13 |
| 5.00 | −0.55 | −0.23 |
| 5.10 | −0.78 | −0.46 |
| 5.20 | −0.92 | −0.78 |
| 5.30 | −0.70 | −0.81 |
| 5.40 | −0.25 | −0.56 |
| 5.50 | −0.45 | −0.66 |
| 5.60 | −0.97 | −0.96 |
| 5.70 | −1.05 | −1.01 |
| 5.80 | −0.84 | −0.87 |
| 5.90 | −0.64 | −0.70 |
| 6.00 | −0.53 | −0.53 |
| 6.10 | −0.36 | −0.27 |
| 6.20 | −0.10 | 0.00 |
| 6.30 | 0.34 | 0.37 |
| 6.40 | 0.96 | 0.90 |
| 6.50 | 1.49 | 1.36 |
| 6.60 | 1.87 | 1.68 |
| 6.70 | 2.18 | 1.90 |
| 6.80 | 2.21 | 1.88 |
| 6.90 | 1.77 | 1.52 |
| 7.00 | 1.04 | 0.94 |
| 7.10 | 0.32 | 0.36 |
| 7.20 | −0.30 | −0.18 |
| 7.30 | −0.83 | −0.67 |
| 7.40 | −1.25 | −1.06 |
| 7.50 | −1.48 | −1.29 |
| 7.60 | −1.50 | −1.31 |
| 7.70 | −1.33 | −1.15 |
| 7.80 | −1.03 | −0.89 |
| 7.90 | −0.70 | −0.60 |
| 8.00 | −0.42 | −0.32 |

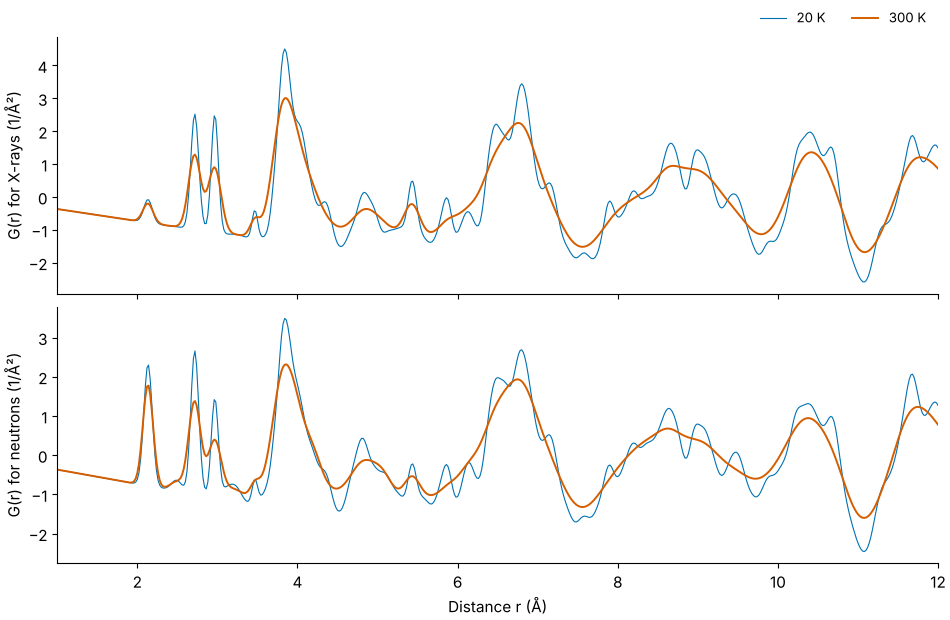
The reduced pair distribution function of S3 at 20 and 300 K, weighted for X-rays and for neutrons. The peaks' widths come from harmonic vibration alone, with no instrument's blur.

#### Kinetic energies and isotopes

An atom's kinetic energy K is half of its share of every mode's energy, and its mean force constant is its mass times its mean square angular frequency. K exceeds the classical 3kT/2 by an amount that, when hot, goes as the force constant over the mass, so among one element's sites the stiffest draws the heavy isotopes most. Modes too soft to count elsewhere are given their classical energy here. For a nominal isotope one unit heavier than the element's mean mass m, whether or not it has one, ln β = (K/kT − 3/2)/(m + 1), to first order in the mass. For the first site below at 300 K that is (45.502/25.852 − 1.5)/(19.00 + 1) = 13.01×10⁻³. Between two phases at equilibrium the difference of their 1000 ln β is the vibrational part of the fractionation, per thousand. In the heaviest elements the nucleus's size matters more.

| Element | Atoms | Nearest neighbour (Å) | K at 20 K (meV) | K at 300 K | K at 600 K | Force constant (N/m) | 1000 ln β at 300 K | At 600 K |
| --- | --- | --- | --- | --- | --- | --- | --- | --- |
| F | 2 | 2.134 | 26.106 | 45.502 | 81.052 | 107 | 13.01 | 3.38 |
| F | 2 | 2.119 | 27.229 | 46.012 | 81.322 | 115 | 13.99 | 3.64 |
| F | 2 | 2.121 | 27.093 | 45.951 | 81.289 | 114 | 13.87 | 3.61 |
| Cr | 2 | 2.698 | 19.913 | 42.373 | 79.382 | 151 | 2.62 | 0.67 |
| Cr | 2 | 2.711 | 19.779 | 42.324 | 79.357 | 149 | 2.59 | 0.66 |
| Cr | 2 | 2.701 | 20.089 | 42.437 | 79.415 | 154 | 2.67 | 0.68 |
| I | 2 | 2.963 | 8.134 | 39.459 | 77.898 | 69 | 0.21 | 0.05 |
| I | 2 | 2.698 | 8.701 | 39.562 | 77.951 | 80 | 0.24 | 0.06 |
| I | 2 | 2.758 | 7.822 | 39.403 | 77.870 | 63 | 0.19 | 0.05 |
| I | 2 | 2.706 | 8.493 | 39.530 | 77.934 | 76 | 0.23 | 0.06 |
| I | 2 | 2.742 | 8.149 | 39.460 | 77.899 | 69 | 0.21 | 0.05 |
| I | 2 | 2.711 | 8.558 | 39.524 | 77.931 | 76 | 0.23 | 0.06 |
| I | 2 | 2.708 | 8.316 | 39.503 | 77.921 | 74 | 0.22 | 0.06 |
| I | 2 | 2.723 | 8.367 | 39.492 | 77.915 | 72 | 0.22 | 0.05 |
| I | 2 | 2.719 | 8.549 | 39.520 | 77.929 | 75 | 0.22 | 0.06 |
| I | 2 | 2.701 | 8.660 | 39.547 | 77.943 | 78 | 0.23 | 0.06 |
| I | 2 | 2.730 | 7.955 | 39.432 | 77.885 | 66 | 0.20 | 0.05 |
| I | 2 | 2.727 | 8.007 | 39.441 | 77.890 | 67 | 0.20 | 0.05 |
| Lu | 2 | 2.119 | 10.855 | 40.281 | 78.323 | 214 | 0.33 | 0.08 |
| Lu | 2 | 2.121 | 10.773 | 40.262 | 78.314 | 212 | 0.33 | 0.08 |

### Limits

The motion is harmonic, so the peaks are symmetric. These values have no error bar of their own. The potential has no spins, so magnetic order, its heat capacity and its coupling to the lattice are left out. No separate long-range electric term is added to the phonons, so the splitting of longitudinal from transverse optical modes is missing at Γ and rough near it. A shell ends at the widest gap in its distances that begins within 1.35 times the shortest. For loose contacts a small change of structure can move that end far, so their counts and means can't be compared between polymorphs. The F–F contacts stop at 3.162 Å, and the next is at 4.218 Å. The I–F contacts stop at 3.252 Å, and the next is at 3.627 Å.

## Optical properties of Lu2Cr3I12F3 in polymorph S3

It is one ordered structure, in space group P-1.

#### Set-up

The cell has 40 atoms, and these vectors in Å, which fix the axes x, y and z and all fractional coordinates: a₁ = (10.7795, -0.0069, -0.0318); a₂ = (2.1948, 11.6624, 0.0283); a₃ = (3.1387, 3.4207, 11.1757). The ground state is that of r²SCAN+rVV10 in VASP, at 600 eV on a 2×2×2 mesh, with 394 valence electrons. A Hubbard U − J of 2 eV on the d shell of Cr is added, as calculated in VASP for this composition, chosen within the range tried to match HSE06's moment, and the structure is kept as it was relaxed, without a U and with the relaxation's own spins. The spins are in the lowest collinear order that was found for a cell of 40 atoms, with all parallel.

```
       N       E                     dE             d eps       ncg     rms          rms(c)
DAV:   1     0.689186326411E+04    0.68919E+04   -0.14074E+05 13470   0.313E+03
DAV:   2     0.176992611670E+04   -0.51219E+04   -0.45048E+04 11220   0.133E+03
DAV:   3    -0.374476247142E+03   -0.21444E+04   -0.19965E+04 14460   0.618E+02
DAV:   4    -0.924024011038E+03   -0.54955E+03   -0.52826E+03 16155   0.316E+02
DAV:   5    -0.995075983870E+03   -0.71052E+02   -0.68839E+02 16215   0.121E+02
DAV:   6    -0.100464533023E+04   -0.95693E+01   -0.92611E+01 16290   0.497E+01    0.498E+01
DAV:   7    -0.897180632157E+03    0.10746E+03   -0.13037E+02 14775   0.796E+01    0.292E+01
DAV:   8    -0.900302627827E+03   -0.31220E+01   -0.31345E+01 15600   0.366E+01    0.222E+01
DAV:   9    -0.901647784427E+03   -0.13452E+01   -0.10549E+01 16200   0.270E+01    0.136E+01
DAV:  10    -0.902098638725E+03   -0.45085E+00   -0.59905E+00 16170   0.171E+01    0.724E+00
DAV:  11    -0.902366737554E+03   -0.26810E+00   -0.22551E+00 13800   0.128E+01    0.430E+00
DAV:  12    -0.902355314483E+03    0.11423E-01   -0.14814E+00 14910   0.115E+01    0.180E+00
DAV:  13    -0.902405655774E+03   -0.50341E-01   -0.52235E-01 14205   0.492E+00    0.133E+00
DAV:  14    -0.902407206839E+03   -0.15511E-02   -0.13021E-01 15750   0.203E+00    0.114E+00
DAV:  15    -0.902407368782E+03   -0.16194E-03   -0.58651E-02 15660   0.141E+00    0.590E-01
DAV:  16    -0.902412152017E+03   -0.47832E-02   -0.37070E-02 15930   0.753E-01    0.346E-01
DAV:  17    -0.902411747432E+03    0.40459E-03   -0.53717E-03 15165   0.364E-01    0.278E-01
DAV:  18    -0.902410756720E+03    0.99071E-03   -0.31507E-03 14400   0.446E-01    0.103E-01
DAV:  19    -0.902410826671E+03   -0.69951E-04   -0.18720E-03 15600   0.221E-01    0.661E-02
DAV:  20    -0.902410779744E+03    0.46927E-04   -0.63033E-04 11340   0.137E-01    0.364E-02
DAV:  21    -0.902410854453E+03   -0.74709E-04   -0.18935E-04 12390   0.102E-01    0.237E-02
DAV:  22    -0.902410842529E+03    0.11923E-04   -0.96195E-05 10830   0.577E-02
   1 F= -.90241084E+03 E0= -.90241084E+03  d E =-.101145E-18  mag=    18.0000
```

Its density was then held while many empty bands were found on other meshes. ε₂ is the sum of the squared dipoles of all the vertical transitions at each energy, broadened by Gaussians of 0.1 eV, since tetrahedra need too much memory in so large a cell. This treats electrons and holes as independent, so it has no excitons, no local fields and no transitions that need a phonon. These are the optical run's main settings.

```
ENCUT = 600
NBANDS = 591
ISMEAR = 0
SIGMA = 0.1
ISPIN = 2
LDAU = True
LDAUL = -1 2 -1 -1
LDAUU = 0 2 0 0
METAGGA = R2SCAN
LUSE_VDW = True
BPARAM = 11.95
CPARAM = 0.0093
ICHARG = 11
LOPTICS = True
OMEGAMAX = 120
NEDOS = 12001
CSHIFT = 1e-06
```

#### Convergence

On the 2×1×1 mesh VASP's real part begins with the static tensor:

```
  frequency dependent      REAL DIELECTRIC FUNCTION (independent particle, no local field effects) density-density
     E(ev)        X           Y           Z
    0.000000    5.106228    5.344460    4.977510
```

On the 3×2×2 mesh VASP's real part begins with the static tensor:

```
  frequency dependent      REAL DIELECTRIC FUNCTION (independent particle, no local field effects) density-density
     E(ev)        X           Y           Z
    0.000000    5.070022    5.326989    4.930876
```

| Mesh | Distinct points | Bands | Complete to (eV) | Least direct gap (eV) | ε₁(0) along x | Along y | Along z | Mean |
| --- | --- | --- | --- | --- | --- | --- | --- | --- |
| 2×1×1 | 2 | 600 | 23.33 | 1.496 | 5.105 | 5.343 | 4.976 | 5.141 |
| 3×2×2 | 8 | 600 | 23.41 | 1.499 | 5.069 | 5.325 | 4.930 | 5.108 |

A run is complete up to its top band's lowest level, measured from the valence top. VASP rounds the number of bands up to suit its processors, so two meshes can have unlike numbers. The finer mesh is the one used from here on. As a check, the static limit was also summed directly from the dipoles at the mesh's points, as ε = 1 + (8π e²/V) Σ w r²/ΔE, where r² is the squared dipole as a mean over x, y and z, with e² = 14.400 eV Å, V = 1404.98 Å³ and w each point's weight with its spins. That gives 5.108, against 5.109 from VASP. Up to 21 eV, where both runs are complete, this sum is 5.089 on the coarser mesh and 5.056 on the finer. The table shows how this sum and the oscillator strengths build up with the transitions' energy.

| Up to (eV) | ε₁(0) so far | Electrons' worth of strength |
| --- | --- | --- |
| 2 | 1.244 | 0.88 |
| 3 | 1.894 | 4.79 |
| 4 | 2.345 | 10.52 |
| 5 | 2.798 | 19.82 |
| 6 | 3.110 | 29.32 |
| 7 | 3.441 | 43.74 |
| 8 | 3.805 | 64.66 |
| 9 | 4.150 | 90.02 |
| 10 | 4.444 | 117.03 |
| 12 | 4.792 | 158.79 |
| 14 | 4.932 | 182.47 |
| 16 | 4.996 | 197.05 |
| 18 | 5.030 | 206.81 |
| 20 | 5.049 | 213.95 |
| 22 | 5.062 | 219.73 |
| 24 | 5.070 | 224.23 |
| 26 | 5.075 | 227.38 |
| 28 | 5.078 | 229.20 |
| 30 | 5.080 | 230.90 |
| all | 5.108 | 272.84 |

A complete set of bands would give about the cell's 394 electrons, so 121 are missing, all in transitions above 23.41 eV. One electron's strength at the energy ΔE adds (4π e² ħ²/mV)/ΔE² = 0.98 eV²/ΔE² to the static permittivity. So the permittivity here is too low, by at most 121 × 0.98/23.41² = 0.22, and by less as far as those transitions lie higher.

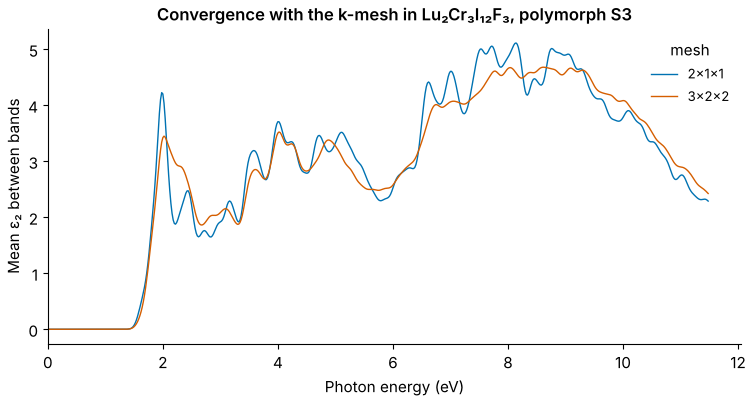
The mean ε₂ of transitions between bands on each k-mesh, as calculated, with no shift and no further smoothing.

#### The gap

The band edges were sought on the finer mesh and in a further run at the held density, at Γ and at the points where the band edges lay without a U. These are VASP's levels in eV round the gap, where the edges and the least direct gap lie.

```
 spin component 1
 k-point     1 :       0.3333    0.0000    0.0000
  band No.  band energies     occupation
    205       1.4786      1.00000
    206       1.6286      1.00000
    207       3.1280      0.00000
    208       3.1667      0.00000
 spin component 1
 k-point     2 :       0.3333    0.5000    0.5000
  band No.  band energies     occupation
    205       1.4988      1.00000
    206       1.5171      1.00000
    207       3.1258      0.00000
    208       3.2191      0.00000
```

So r²SCAN+rVV10+U has the valence top at (0.333, 0, 0), spin 1 and the conduction bottom at (0.333, 0.5, 0.5), spin 1, and its gap is 3.1258 − 1.6286 = 1.497 eV. The least direct gap is 1.499 eV, at (0.333, 0, 0), spin 1.

A semilocal functional tends to make gaps too narrow, so the levels were calculated again in the hybrid HSE06, with no U. A gap needs fewer k-points than a spectrum does. It was run at 500 eV on a 2×1×1 mesh, with the points where the band edges lay without a U added at no weight where the mesh lacks them. r²SCAN+U was run first with the same settings and no rVV10, to give the starting orbitals and a gap to compare with.

```
 spin component 1
 k-point     1 :       0.0000    0.0000    0.0000
  band No.  band energies     occupation
    205       1.5265      1.00000
    206       1.6321      1.00000
    207       3.1615      0.00000
    208       3.1907      0.00000
 k-point     2 :       0.5000    0.0000    0.0000
  band No.  band energies     occupation
    205       1.4691      1.00000
    206       1.6401      1.00000
    207       3.1501      0.00000
    208       3.1820      0.00000
 k-point     3 :       0.3333    0.0000    0.0000
  band No.  band energies     occupation
    205       1.4892      1.00000
    206       1.6389      1.00000
    207       3.1541      0.00000
    208       3.1846      0.00000
 k-point     4 :       0.3333    0.5000    0.5000
  band No.  band energies     occupation
    205       1.5080      1.00000
    206       1.5258      1.00000
    207       3.1524      0.00000
    208       3.2285      0.00000
 spin component 2
 k-point     1 :       0.0000    0.0000    0.0000
  band No.  band energies     occupation
    187       1.4238      1.00000
    188       1.4659      1.00000
    189       4.8235      0.00000
    190       4.8562      0.00000
 k-point     2 :       0.5000    0.0000    0.0000
  band No.  band energies     occupation
    187       1.3452      1.00000
    188       1.4543      1.00000
    189       4.7699      0.00000
    190       4.8781      0.00000
 k-point     3 :       0.3333    0.0000    0.0000
  band No.  band energies     occupation
    187       1.3603      1.00000
    188       1.4576      1.00000
    189       4.7813      0.00000
    190       4.8723      0.00000
 k-point     4 :       0.3333    0.5000    0.5000
  band No.  band energies     occupation
    187       1.3956      1.00000
    188       1.4332      1.00000
    189       4.7871      0.00000
    190       4.8258      0.00000
```

Its gap is 3.1501 − 1.6401 = 1.510 eV, and its least direct gap among these few points 1.510 eV. The hybrid then took these settings and cycles.

```
ENCUT = 500
NBANDS = 225
ISPIN = 2
GGA = PE
LHFCALC = True
HFSCREEN = 0.20787
PRECFOCK = Fast
```

```
       N       E                     dE             d eps       ncg     rms          rms(c)
DAV:   1    -0.232573991458E+03   -0.23257E+03   -0.64169E+00  5295   0.538E+01    0.242E+00
DAV:   2    -0.232810326116E+03   -0.23633E+00   -0.23305E+00  6525   0.817E+00    0.182E+00
DAV:   3    -0.232828544999E+03   -0.18219E-01   -0.26096E-01  7125   0.328E+00    0.142E+00
DAV:   4    -0.232823370435E+03    0.51746E-02   -0.63145E-02  6180   0.142E+00    0.113E+00
DAV:   5    -0.232817426743E+03    0.59437E-02   -0.18360E-02  4890   0.882E-01    0.881E-01
DAV:   6    -0.232814472143E+03    0.29546E-02   -0.95488E-03  4455   0.450E-01    0.666E-01
DAV:   7    -0.232812492143E+03    0.19800E-02   -0.14745E-03  2910   0.508E-01    0.490E-01
DAV:   8    -0.232811483602E+03    0.10085E-02   -0.21456E-03  2910   0.349E-01    0.368E-01
DAV:   9    -0.232811006025E+03    0.47758E-03   -0.15810E-03  2625   0.342E-01    0.273E-01
DAV:  10    -0.232810751735E+03    0.25429E-03   -0.10841E-03  2430   0.290E-01
   1 F= -.23281075E+03 E0= -.23281075E+03  d E =-.232914E-25  mag=    18.0000
```

These are its levels at every point that was run.

```
 spin component 1
 k-point     1 :       0.0000    0.0000    0.0000
  band No.  band energies     occupation
    205       1.2072      1.00000
    206       1.3345      1.00000
    207       3.3635      0.00000
    208       3.4024      0.00000
 k-point     2 :       0.5000    0.0000    0.0000
  band No.  band energies     occupation
    205       1.1413      1.00000
    206       1.3396      1.00000
    207       3.3619      0.00000
    208       3.3849      0.00000
 k-point     3 :       0.3333    0.0000    0.0000
  band No.  band energies     occupation
    205       1.1551      1.00000
    206       1.3384      1.00000
    207       3.3623      0.00000
    208       3.3911      0.00000
 k-point     4 :       0.3333    0.5000    0.5000
  band No.  band energies     occupation
    205       1.1667      1.00000
    206       1.1887      1.00000
    207       3.3555      0.00000
    208       3.4402      0.00000
 spin component 2
 k-point     1 :       0.0000    0.0000    0.0000
  band No.  band energies     occupation
    187       1.0743      1.00000
    188       1.1243      1.00000
    189       4.9742      0.00000
    190       4.9952      0.00000
 k-point     2 :       0.5000    0.0000    0.0000
  band No.  band energies     occupation
    187       0.9822      1.00000
    188       1.1109      1.00000
    189       4.9038      0.00000
    190       5.0186      0.00000
 k-point     3 :       0.3333    0.0000    0.0000
  band No.  band energies     occupation
    187       1.0012      1.00000
    188       1.1142      1.00000
    189       4.9177      0.00000
    190       5.0137      0.00000
 k-point     4 :       0.3333    0.5000    0.5000
  band No.  band energies     occupation
    187       1.0304      1.00000
    188       1.0757      1.00000
    189       4.9322      0.00000
    190       4.9764      0.00000
```

The valence top lies at (0.5, 0, 0) in spin 1 and the conduction bottom at (0.333, 0.5, 0.5) in spin 1, so the gap is 3.3555 − 1.3396 = 2.016 eV. Among these points the least direct gap is 2.022 eV, at (0.5, 0, 0). At the same settings the hybrid thus changes the gap by +0.506 eV. Those settings, with no rVV10, a lower cutoff and fewer points, take the gap from r²SCAN+rVV10+U's 1.497 to 1.510 eV, which no error bar here covers. Against the gap of the spectrum's own bands, HSE06's lies 2.0159 − 1.4972 = 0.5187 eV higher. Moving all their empty levels up by that puts their least direct gap at 1.499 + 0.519 = 2.02 eV.

These are the gaps within each spin, from the levels of those two runs.

| Spin | r²SCAN+U (eV) | HSE06 (eV) | Change |
| --- | --- | --- | --- |
| 1 | 1.510 | 2.016 | +0.506 |
| 2 | 3.304 | 3.779 | +0.475 |

For an error bar both were run again on a 1×1×1 mesh. First r²SCAN+U, then HSE06:

```
 spin component 1
 k-point     2 :       0.3333    0.0000    0.0000
  band No.  band energies     occupation
    205       1.4893      1.00000
    206       1.6394      1.00000
    207       3.1573      0.00000
    208       3.1874      0.00000
 spin component 1
 k-point     3 :       0.3333    0.5000    0.5000
  band No.  band energies     occupation
    205       1.5090      1.00000
    206       1.5276      1.00000
    207       3.1562      0.00000
    208       3.2299      0.00000
```

```
 spin component 1
 k-point     2 :       0.3333    0.0000    0.0000
  band No.  band energies     occupation
    205       1.1569      1.00000
    206       1.3422      1.00000
    207       3.3647      0.00000
    208       3.3906      0.00000
 spin component 1
 k-point     3 :       0.3333    0.5000    0.5000
  band No.  band energies     occupation
    205       1.1699      1.00000
    206       1.1898      1.00000
    207       3.3589      0.00000
    208       3.4406      0.00000
```

Here the gaps are 3.1562 − 1.6394 = 1.517 eV and 3.3589 − 1.3422 = 2.017 eV, so the hybrid's change is +0.500 eV. HSE06's gaps on the two meshes differ by |2.0159 − 2.0167| = 0.0008 eV.

Heavy atoms' orbitals make up part of the band edges, so r²SCAN+U was also run with spinors and spin–orbit coupling, self-consistently on a 1×1×1 mesh with the points where the band edges lay without a U added, and with the spins along z. These are the edges without the coupling, and then with it, where each level holds one electron.

```
 spin component 1
 k-point     2 :       0.3333    0.0000    0.0000
  band No.  band energies     occupation
    205       1.4894      1.00000
    206       1.6395      1.00000
    207       3.1571      0.00000
    208       3.1870      0.00000
 spin component 1
 k-point     3 :       0.3333    0.5000    0.5000
  band No.  band energies     occupation
    205       1.5091      1.00000
    206       1.5277      1.00000
    207       3.1560      0.00000
    208       3.2296      0.00000
```

```
 k-point     1 :       0.0000    0.0000    0.0000
  band No.  band energies     occupation
    391       1.6796      1.00000
    392       1.7041      1.00000
    393       1.8045      1.00000
    394       1.8955      1.00000
    395       3.1844      0.00000
    396       3.2017      0.00000
    397       3.2354      0.00000
    398       3.2975      0.00000
 k-point     2 :       0.3333    0.0000    0.0000
  band No.  band energies     occupation
    391       1.5372      1.00000
    392       1.6112      1.00000
    393       1.7802      1.00000
    394       1.8596      1.00000
    395       3.1670      0.00000
    396       3.2082      0.00000
    397       3.2223      0.00000
    398       3.3303      0.00000
```

The gap goes from 3.1560 − 1.6395 = 1.517 eV to 3.1670 − 1.8955 = 1.271 eV, a change of -0.245 eV. Added to HSE06's gap, that gives 1.77 eV. The spectrum below leaves the coupling out.

#### Which transitions are allowed

A transition's oscillator strength along an axis is f = ΔE |r|² / (ħ²/2m), with r the dipole between its two states, read from VASP's file WAVEDER. It is added up over degenerate levels, for one spin. ħ²/2m is 3.810 eV Å². Here and below, physical constants are CODATA's. V1 is the highest filled band and C1 the lowest empty one. Here a transition counts as allowed if f reaches 0.05 along some axis, as forbidden if it stays under 0.001, and as weak in between. These are the lowest at the points of the further run, among those from at most the 11 highest filled bands to at most the 7 lowest empty ones, with r²SCAN+rVV10+U's own energies.

At (0.333, 0, 0):

| ΔE (eV) | Spin | From | To | r² along x, y, z (Å²) | f along x | f along y | f along z | Kind |
| --- | --- | --- | --- | --- | --- | --- | --- | --- |
| 1.499 | 1 | V1 (I p 92%) | C1 (Cr d 71% and I p 26%) | 0.0118, 0.0028, 0.0009 | 0.0046 | 0.0011 | 0.0004 | weak |
| 1.538 | 1 | V1 (I p 92%) | C2 (Cr d 71% and I p 26%) | 0.0087, 0.0001, 0.0003 | 0.0035 | 0.0000 | 0.0001 | weak |
| 1.572 | 1 | V1 (I p 92%) | C3 (Cr d 70% and I p 26%) | 0.0250, 0.0405, 0.0022 | 0.0103 | 0.0167 | 0.0009 | weak |
| 1.649 | 1 | V2 (I p 90%) | C1 (Cr d 71% and I p 26%) | 0.0093, 0.1120, 0.0014 | 0.0040 | 0.0485 | 0.0006 | weak |
| 1.663 | 1 | V3 (I p 92%) | C1 (Cr d 71% and I p 26%) | 0.0177, 0.0453, 0.0023 | 0.0077 | 0.0198 | 0.0010 | weak |
| 1.680 | 1 | V1 (I p 92%) | C4 (Cr d 69% and I p 29%) | 0.0091, 0.0349, 0.0010 | 0.0040 | 0.0154 | 0.0004 | weak |
| 1.688 | 1 | V2 (I p 90%) | C2 (Cr d 71% and I p 26%) | 0.0092, 0.1746, 0.0057 | 0.0041 | 0.0774 | 0.0025 | allowed |
| 1.701 | 1 | V3 (I p 92%) | C2 (Cr d 71% and I p 26%) | 0.0120, 0.1025, 0.0086 | 0.0054 | 0.0458 | 0.0039 | weak |
| 1.702 | 1 | V1 (I p 92%) | C5 (Cr d 67% and I p 30%) | 0.0064, 0.0097, 0.0003 | 0.0029 | 0.0043 | 0.0002 | weak |
| 1.722 | 1 | V2 (I p 90%) | C3 (Cr d 70% and I p 26%) | 0.1512, 0.0010, 0.0003 | 0.0683 | 0.0005 | 0.0001 | allowed |
| 1.723 | 1 | V1 (I p 92%) | C6 (Cr d 66% and I p 31%) | 0.0338, 0.0116, 0.0010 | 0.0153 | 0.0053 | 0.0004 | weak |
| 1.735 | 1 | V3 (I p 92%) | C3 (Cr d 70% and I p 26%) | 0.0159, 0.0001, 0.0164 | 0.0072 | 0.0000 | 0.0075 | weak |

At (0.333, 0.5, 0.5):

| ΔE (eV) | Spin | From | To | r² along x, y, z (Å²) | f along x | f along y | f along z | Kind |
| --- | --- | --- | --- | --- | --- | --- | --- | --- |
| 1.609 | 1 | V1 (I p 94%) | C1 (Cr d 71% and I p 26%) | 0.0337, 0.0039, 0.0207 | 0.0142 | 0.0016 | 0.0088 | weak |
| 1.627 | 1 | V2 (I p 93%) | C1 (Cr d 71% and I p 26%) | 0.0741, 0.0144, 0.0572 | 0.0316 | 0.0062 | 0.0244 | weak |
| 1.702 | 1 | V1 (I p 94%) | C2 (Cr d 70% and I p 26%) | 0.0412, 0.0190, 0.0262 | 0.0184 | 0.0085 | 0.0117 | weak |
| 1.720 | 1 | V2 (I p 93%) | C2 (Cr d 70% and I p 26%) | 0.0729, 0.0153, 0.1809 | 0.0329 | 0.0069 | 0.0817 | allowed |
| 1.729 | 1 | V1 (I p 94%) | C3 (Cr d 69% and I p 28%) | 0.0242, 0.0182, 0.0100 | 0.0110 | 0.0083 | 0.0045 | weak |
| 1.744 | 1 | V1 (I p 94%) | C4 (Cr d 69% and I p 28%) | 0.0212, 0.0015, 0.0020 | 0.0097 | 0.0007 | 0.0009 | weak |
| 1.747 | 1 | V2 (I p 93%) | C3 (Cr d 69% and I p 28%) | 0.0217, 0.0000, 0.0615 | 0.0100 | 0.0000 | 0.0282 | weak |
| 1.762 | 1 | V2 (I p 93%) | C4 (Cr d 69% and I p 28%) | 0.1338, 0.0036, 0.2058 | 0.0619 | 0.0017 | 0.0952 | allowed |
| 1.778 | 1 | V1 (I p 94%) | C5 (Cr d 69% and I p 27%) | 0.0214, 0.0024, 0.0027 | 0.0100 | 0.0011 | 0.0013 | weak |
| 1.778 | 1 | V3 (I p 88% and Cr d 10%) | C1 (Cr d 71% and I p 26%) | 0.0090, 0.0111, 0.0117 | 0.0042 | 0.0052 | 0.0054 | weak |
| 1.797 | 1 | V2 (I p 93%) | C5 (Cr d 69% and I p 27%) | 0.0015, 0.0122, 0.0009 | 0.0007 | 0.0058 | 0.0004 | weak |
| 1.798 | 1 | V1 (I p 94%) | C6 (Cr d 67% and I p 30%) | 0.1458, 0.0023, 0.0208 | 0.0688 | 0.0011 | 0.0098 | allowed |

At Γ:

| ΔE (eV) | Spin | From | To | r² along x, y, z (Å²) | f along x | f along y | f along z | Kind |
| --- | --- | --- | --- | --- | --- | --- | --- | --- |
| 1.511 | 1 | V1 (I p 93%) | C1 (Cr d 71% and I p 26%) | 0.0000, 0.0000, 0.0000 | 0.0000 | 0.0000 | 0.0000 | forbidden |
| 1.559 | 1 | V1 (I p 93%) | C2 (Cr d 70% and I p 27%) | 0.0000, 0.0000, 0.0000 | 0.0000 | 0.0000 | 0.0000 | forbidden |
| 1.605 | 1 | V1 (I p 93%) | C3 (Cr d 69% and I p 28%) | 0.0139, 0.0704, 0.0024 | 0.0059 | 0.0296 | 0.0010 | weak |
| 1.617 | 1 | V2 (I p 90%) | C1 (Cr d 71% and I p 26%) | 0.0278, 0.3150, 0.0023 | 0.0118 | 0.1337 | 0.0010 | allowed |
| 1.623 | 1 | V3 (I p 92%) | C1 (Cr d 71% and I p 26%) | 0.0000, 0.0000, 0.0000 | 0.0000 | 0.0000 | 0.0000 | forbidden |
| 1.627 | 1 | V1 (I p 93%) | C4 (Cr d 70% and I p 27%) | 0.0000, 0.0000, 0.0000 | 0.0000 | 0.0000 | 0.0000 | forbidden |
| 1.665 | 1 | V2 (I p 90%) | C2 (Cr d 70% and I p 27%) | 0.0311, 0.0417, 0.0491 | 0.0136 | 0.0182 | 0.0215 | weak |
| 1.671 | 1 | V3 (I p 92%) | C2 (Cr d 70% and I p 27%) | 0.0000, 0.0000, 0.0000 | 0.0000 | 0.0000 | 0.0000 | forbidden |
| 1.679 | 1 | V1 (I p 93%) | C5 (Cr d 68% and I p 30%) | 0.0678, 0.0955, 0.0119 | 0.0299 | 0.0421 | 0.0053 | weak |
| 1.711 | 1 | V2 (I p 90%) | C3 (Cr d 69% and I p 28%) | 0.0000, 0.0000, 0.0000 | 0.0000 | 0.0000 | 0.0000 | forbidden |
| 1.716 | 1 | V4 (I p 92%) | C1 (Cr d 71% and I p 26%) | 0.0000, 0.0000, 0.0000 | 0.0000 | 0.0000 | 0.0000 | forbidden |
| 1.717 | 1 | V3 (I p 92%) | C3 (Cr d 69% and I p 28%) | 0.0020, 0.0265, 0.0069 | 0.0009 | 0.0119 | 0.0031 | weak |

The lowest transition, at (0.333, 0, 0), goes from I p 92% to Cr d 71% and I p 26%. It is weak, with f = 0.005 along x. The lowest allowed one at the points listed lies 0.118 eV higher, at Γ.

#### The spectrum

These are rows of VASP's imaginary part, every 0.1 eV and then every 0.5, on the 3×2×2 mesh, from just under the gap, before any shift.

```
  frequency dependent IMAGINARY DIELECTRIC FUNCTION (independent particle, no local field effects) density-density
     E(ev)      X         Y         Z
    1.200000    0.000001    0.000001    0.000000
    1.300000    0.000116    0.000128    0.000025
    1.400000    0.003964    0.005817    0.001142
    1.500000    0.042431    0.072808    0.018787
    1.600000    0.222925    0.317422    0.161079
    1.700000    0.634024    0.816241    0.792865
    1.800000    1.089884    2.218210    1.540579
    1.900000    2.209069    3.363230    2.132918
    2.000000    3.639813    3.626943    2.987186
    2.100000    3.072836    3.901361    2.887204
    2.200000    2.717177    4.149624    2.137710
    2.300000    2.671721    4.267694    1.784076
    2.400000    2.598697    3.608384    2.031659
    2.500000    2.348489    2.513820    2.246517
    2.600000    1.846281    2.085403    1.929431
    2.700000    1.722679    2.187333    1.673024
    2.800000    1.878587    2.122525    2.005683
    2.900000    1.912760    2.205390    1.983399
    3.000000    2.289587    2.291394    1.697094
    3.100000    2.386043    2.265046    1.800192
    3.200000    2.084363    1.997403    1.951650
    3.300000    1.845524    2.010901    1.751220
    3.400000    1.915498    2.623236    1.845434
    3.500000    2.306519    3.429583    2.218664
    3.600000    2.651786    3.139431    2.775213
    3.700000    2.623454    2.765408    2.944341
    3.800000    2.351660    2.973030    2.770522
    3.900000    2.650446    3.812527    2.745604
    4.000000    3.208260    4.101915    3.162732
    4.100000    3.294493    3.424092    3.425031
    4.200000    3.332219    3.137671    3.446695
    4.300000    3.441930    3.015820    3.237744
    4.400000    3.148456    2.873419    2.706045
    4.500000    2.847149    2.938501    2.698222
    4.600000    2.849891    3.003743    2.902887
    4.700000    3.189232    3.118050    2.858019
    4.800000    3.661791    3.365187    2.838576
    4.900000    3.683106    3.443978    3.011474
    5.000000    3.498283    3.135605    3.185093
    5.100000    3.304755    2.796637    3.199448
    5.200000    3.079912    2.722568    2.956577
    5.300000    2.980351    2.511276    2.911084
    5.400000    2.740094    2.346093    2.805233
    5.500000    2.521386    2.417702    2.649975
    5.600000    2.308988    2.457977    2.706320
    5.700000    2.278991    2.456265    2.722762
    5.800000    2.381356    2.418301    2.674393
    5.900000    2.546593    2.384519    2.645505
    6.000000    2.674954    2.382030    2.688208
    6.100000    2.918280    2.471262    2.751602
    6.200000    3.231364    2.662468    2.660366
    6.300000    3.391705    2.823167    2.603155
    6.400000    3.519905    3.021937    2.674289
    6.500000    3.882532    3.373502    2.817301
    6.600000    4.264786    3.775009    3.020827
    6.700000    4.628874    4.042819    3.216181
    6.800000    4.721850    4.058922    3.215428
    6.900000    4.661981    4.040000    3.267300
    7.000000    4.636731    4.255292    3.288236
    7.100000    4.506776    4.237601    3.427626
    7.200000    4.317908    4.239140    3.472326
    7.300000    4.446639    4.304868    3.406922
    7.400000    4.487075    4.353085    3.596537
    7.500000    4.430137    4.314842    3.999659
    7.600000    4.319270    4.332127    4.503131
    7.700000    4.410516    4.264512    4.964776
    7.800000    4.580676    4.195243    5.016589
    7.900000    4.458910    4.018647    5.106330
    8.000000    4.499287    4.162966    5.287282
    8.100000    4.488791    4.137940    5.303713
    8.200000    4.288596    3.969216    5.235137
    8.300000    4.288923    3.989509    5.279741
    8.400000    4.371216    4.074004    5.328524
    8.500000    4.422313    4.169037    5.248781
    8.600000    4.615386    4.232094    5.173858
    8.700000    4.597146    4.436027    4.955517
    8.800000    4.502501    4.443715    4.955220
    8.900000    4.397247    4.263189    5.048529
    9.000000    4.278773    4.283891    5.190790
    9.100000    4.316512    4.494189    5.145896
    9.200000    4.323105    4.496401    4.990783
    9.300000    4.336124    4.522082    5.042634
    9.400000    4.267978    4.508139    4.812311
    9.500000    4.170442    4.304912    4.546954
    9.600000    4.049030    4.202304    4.458011
    9.700000    3.973135    4.157086    4.507183
    9.800000    4.031172    4.149380    4.326968
    9.900000    3.990573    4.180651    4.082547
   10.000000    4.043517    4.258535    3.934872
   10.100000    3.883691    4.237050    3.874634
   10.200000    3.674307    4.180591    3.749889
   10.300000    3.551192    4.039048    3.658690
   10.400000    3.426142    3.981307    3.630626
   10.500000    3.445505    3.621260    3.499284
   10.600000    3.407661    3.423648    3.266276
   10.700000    3.232096    3.347804    3.227324
   10.800000    3.079152    3.146506    3.149992
   10.900000    3.033167    2.886018    2.968472
   11.000000    2.970199    2.872820    2.850679
   11.100000    2.853471    2.901395    2.806800
   11.200000    2.756473    2.803103    2.642858
   11.300000    2.599693    2.637624    2.510232
   11.400000    2.460754    2.607134    2.450742
   11.500000    2.314868    2.475409    2.422741
   12.000000    1.968384    2.028926    1.889377
   12.500000    1.561316    1.651397    1.605125
   13.000000    1.381253    1.322651    1.304382
   13.500000    1.192227    1.282419    1.144739
   14.000000    1.023814    1.169433    0.948786
   14.500000    0.828021    0.940348    0.810087
   15.000000    0.730352    0.769085    0.686114
   15.500000    0.629899    0.674580    0.630012
   16.000000    0.573637    0.615745    0.565770
   16.500000    0.461255    0.532923    0.507105
   17.000000    0.418760    0.438228    0.422187
   17.500000    0.373672    0.376629    0.408927
   18.000000    0.334718    0.347603    0.362666
   18.500000    0.317325    0.311549    0.326085
   19.000000    0.290574    0.280720    0.301286
   19.500000    0.266166    0.246415    0.278482
   20.000000    0.235419    0.237780    0.252740
   20.500000    0.227879    0.237675    0.234556
   21.000000    0.200383    0.221169    0.216499
   21.500000    0.185042    0.200922    0.200461
   22.000000    0.174827    0.183045    0.180666
   22.500000    0.158648    0.158089    0.169272
   23.000000    0.153446    0.145576    0.154021
```

Every transition under 30 eV was moved up by the 0.519 eV that brings the gap to HSE06's, with its dipole kept, and ε₁ was found again. That takes the mean static permittivity from 5.11 to 4.70, with principal values from 4.40 to 4.88.

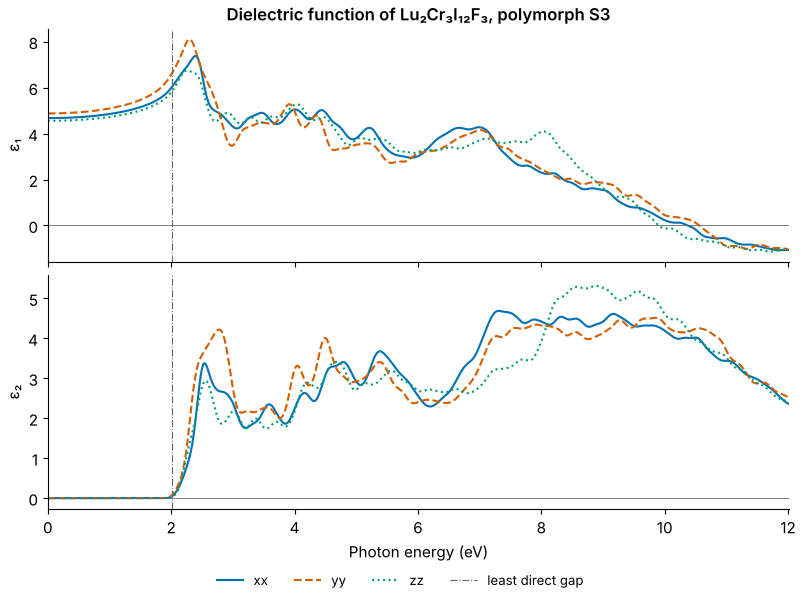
The real (top) and imaginary (bottom) diagonal parts of the dielectric tensor from independent transitions in r²SCAN+rVV10+U, moved up by 0.52 eV to HSE06's gap, smoothed by 0.05 eV.

The table gives the tensor that results, in the axes above, each value as a mean over 0.02 eV. The complex index is n + ik = √ε, the absorption coefficient is α = 4πk/λ, and the reflectance face on is |(√ε − 1)/(√ε + 1)|². In the table n, k and α are those of the mean of the tensor's diagonal, and R is the mean over its three principal polarisations.

| Energy (eV) | ε₁ xx | ε₁ yy | ε₁ zz | ε₁ xy | ε₁ xz | ε₁ yz | ε₂ xx | ε₂ yy | ε₂ zz | ε₂ xy | ε₂ xz | ε₂ yz | n | k | α (1/µm) | R (%) |
| --- | --- | --- | --- | --- | --- | --- | --- | --- | --- | --- | --- | --- | --- | --- | --- | --- |
| 0.0 | 4.67 | 4.87 | 4.55 | 0.05 | 0.19 | -0.05 | 0.00 | 0.00 | 0.00 | 0.00 | 0.00 | 0.00 | 2.168 | 0.000 | 0.00 | 13.6 |
| 0.5 | 4.71 | 4.92 | 4.59 | 0.05 | 0.20 | -0.05 | 0.00 | 0.00 | 0.00 | 0.00 | 0.00 | 0.00 | 2.177 | 0.000 | 0.00 | 13.7 |
| 1.0 | 4.85 | 5.09 | 4.72 | 0.06 | 0.22 | -0.05 | 0.00 | 0.00 | 0.00 | 0.00 | 0.00 | 0.00 | 2.210 | 0.000 | 0.00 | 14.2 |
| 1.1 | 4.89 | 5.14 | 4.76 | 0.06 | 0.22 | -0.05 | 0.00 | 0.00 | 0.00 | 0.00 | 0.00 | 0.00 | 2.221 | 0.000 | 0.00 | 14.4 |
| 1.2 | 4.94 | 5.20 | 4.81 | 0.06 | 0.23 | -0.06 | 0.00 | 0.00 | 0.00 | 0.00 | 0.00 | 0.00 | 2.233 | 0.000 | 0.00 | 14.5 |
| 1.3 | 5.00 | 5.28 | 4.86 | 0.07 | 0.24 | -0.06 | 0.00 | 0.00 | 0.00 | 0.00 | 0.00 | 0.00 | 2.246 | 0.000 | 0.00 | 14.7 |
| 1.4 | 5.07 | 5.36 | 4.92 | 0.07 | 0.25 | -0.06 | 0.00 | 0.00 | 0.00 | 0.00 | 0.00 | 0.00 | 2.262 | 0.000 | 0.00 | 15.0 |
| 1.5 | 5.15 | 5.46 | 5.00 | 0.08 | 0.27 | -0.06 | 0.00 | 0.00 | 0.00 | 0.00 | 0.00 | 0.00 | 2.281 | 0.000 | 0.00 | 15.2 |
| 1.6 | 5.24 | 5.58 | 5.09 | 0.08 | 0.28 | -0.07 | 0.00 | 0.00 | 0.00 | 0.00 | 0.00 | 0.00 | 2.303 | 0.000 | 0.00 | 15.5 |
| 1.7 | 5.36 | 5.73 | 5.20 | 0.09 | 0.31 | -0.07 | 0.00 | 0.00 | 0.00 | 0.00 | 0.00 | 0.00 | 2.329 | 0.000 | 0.00 | 15.9 |
| 1.8 | 5.50 | 5.91 | 5.33 | 0.10 | 0.33 | -0.08 | 0.00 | 0.00 | 0.00 | 0.00 | 0.00 | 0.00 | 2.362 | 0.000 | 0.00 | 16.4 |
| 1.9 | 5.69 | 6.17 | 5.51 | 0.12 | 0.38 | -0.09 | 0.00 | 0.00 | 0.00 | 0.00 | 0.00 | 0.00 | 2.406 | 0.000 | 0.00 | 17.0 |
| 2.0 | 5.97 | 6.55 | 5.78 | 0.15 | 0.45 | -0.10 | 0.00 | 0.00 | 0.00 | 0.00 | 0.00 | 0.00 | 2.469 | 0.000 | 0.00 | 17.9 |
| 2.1 | 6.36 | 7.04 | 6.20 | 0.19 | 0.56 | -0.11 | 0.18 | 0.27 | 0.12 | 0.04 | 0.07 | 0.00 | 2.556 | 0.036 | 0.78 | 19.1 |
| 2.2 | 6.74 | 7.66 | 6.74 | 0.23 | 0.66 | -0.14 | 0.54 | 0.67 | 0.63 | 0.06 | 0.29 | -0.02 | 2.657 | 0.116 | 2.58 | 20.5 |
| 2.3 | 7.05 | 8.29 | 6.71 | 0.29 | 0.41 | -0.16 | 0.99 | 1.88 | 1.44 | 0.25 | 0.56 | -0.03 | 2.724 | 0.263 | 6.14 | 21.8 |
| 2.4 | 7.56 | 7.57 | 6.67 | 0.03 | 0.22 | -0.24 | 1.92 | 3.26 | 1.96 | 0.33 | 0.28 | -0.08 | 2.730 | 0.436 | 10.60 | 22.6 |
| 2.5 | 6.65 | 6.71 | 6.11 | 0.05 | 0.53 | -0.17 | 3.53 | 3.59 | 2.91 | 0.15 | 0.31 | -0.26 | 2.626 | 0.637 | 16.14 | 22.4 |
| 2.6 | 5.22 | 6.18 | 4.98 | 0.13 | 0.42 | -0.06 | 3.18 | 3.84 | 2.96 | 0.36 | 0.64 | -0.18 | 2.435 | 0.683 | 17.99 | 20.5 |
| 2.7 | 4.99 | 5.57 | 4.43 | -0.23 | 0.14 | -0.05 | 2.76 | 4.12 | 2.27 | 0.44 | 0.63 | -0.29 | 2.330 | 0.655 | 17.92 | 19.0 |
| 2.8 | 4.88 | 4.71 | 4.69 | -0.35 | 0.08 | 0.19 | 2.66 | 4.29 | 1.80 | 0.07 | 0.47 | -0.17 | 2.274 | 0.641 | 18.19 | 18.5 |
| 2.9 | 4.58 | 3.66 | 4.95 | -0.13 | 0.14 | 0.03 | 2.64 | 3.80 | 1.94 | -0.07 | 0.48 | 0.03 | 2.191 | 0.637 | 18.73 | 17.7 |
| 3.0 | 4.28 | 3.37 | 4.76 | -0.04 | 0.05 | -0.08 | 2.42 | 2.69 | 2.24 | -0.01 | 0.53 | -0.12 | 2.114 | 0.579 | 17.62 | 15.9 |
| 3.1 | 4.19 | 3.94 | 4.37 | -0.04 | 0.03 | 0.09 | 1.93 | 2.08 | 2.04 | 0.04 | 0.46 | -0.13 | 2.097 | 0.481 | 15.11 | 14.7 |
| 3.2 | 4.55 | 4.26 | 4.54 | -0.10 | 0.02 | -0.03 | 1.71 | 2.20 | 1.68 | 0.01 | 0.54 | 0.04 | 2.154 | 0.432 | 14.02 | 15.1 |
| 3.3 | 4.75 | 4.30 | 4.79 | -0.01 | -0.13 | -0.14 | 1.85 | 2.14 | 1.92 | -0.08 | 0.59 | -0.16 | 2.194 | 0.449 | 15.02 | 15.8 |
| 3.4 | 4.84 | 4.47 | 4.48 | 0.09 | -0.30 | 0.04 | 1.91 | 2.17 | 2.02 | 0.03 | 0.44 | -0.22 | 2.193 | 0.464 | 15.98 | 15.9 |
| 3.5 | 4.94 | 4.47 | 4.49 | 0.01 | -0.28 | 0.07 | 2.21 | 2.26 | 1.73 | 0.10 | 0.30 | -0.15 | 2.204 | 0.469 | 16.63 | 16.0 |
| 3.6 | 4.58 | 4.42 | 4.76 | -0.02 | -0.26 | 0.14 | 2.41 | 2.28 | 1.76 | 0.08 | 0.19 | -0.15 | 2.197 | 0.490 | 17.86 | 16.1 |
| 3.7 | 4.38 | 4.43 | 4.71 | -0.04 | -0.18 | 0.17 | 2.15 | 2.05 | 1.96 | 0.03 | 0.08 | 0.00 | 2.175 | 0.472 | 17.71 | 15.6 |
| 3.8 | 4.48 | 4.88 | 4.69 | 0.06 | -0.02 | 0.04 | 1.88 | 1.97 | 1.80 | 0.01 | 0.03 | 0.05 | 2.206 | 0.427 | 16.46 | 15.6 |
| 3.9 | 4.88 | 5.37 | 5.03 | 0.09 | 0.10 | -0.01 | 1.86 | 2.46 | 1.80 | 0.15 | 0.12 | 0.00 | 2.300 | 0.443 | 17.51 | 17.0 |
| 4.0 | 5.09 | 5.05 | 5.28 | -0.05 | 0.21 | 0.00 | 2.24 | 3.36 | 2.14 | 0.22 | 0.18 | -0.01 | 2.334 | 0.553 | 22.41 | 18.3 |
| 4.1 | 4.95 | 4.25 | 5.25 | -0.17 | 0.27 | -0.07 | 2.60 | 3.24 | 2.68 | 0.10 | 0.50 | -0.03 | 2.281 | 0.623 | 25.88 | 18.3 |
| 4.2 | 4.61 | 4.30 | 4.80 | -0.08 | -0.07 | -0.02 | 2.65 | 2.78 | 2.94 | -0.04 | 0.64 | -0.11 | 2.227 | 0.626 | 26.66 | 17.6 |
| 4.3 | 4.65 | 4.74 | 4.55 | 0.06 | -0.19 | -0.02 | 2.37 | 2.88 | 2.80 | 0.00 | 0.51 | -0.09 | 2.238 | 0.600 | 26.15 | 17.6 |
| 4.4 | 5.04 | 4.81 | 4.65 | 0.14 | -0.26 | 0.03 | 2.56 | 3.64 | 2.73 | 0.18 | 0.53 | -0.17 | 2.293 | 0.649 | 28.93 | 18.7 |
| 4.5 | 4.98 | 3.93 | 4.76 | -0.12 | -0.41 | 0.08 | 3.14 | 4.16 | 3.08 | 0.40 | 0.40 | -0.09 | 2.267 | 0.763 | 34.79 | 19.8 |
| 4.6 | 4.53 | 3.21 | 4.37 | -0.39 | -0.38 | 0.06 | 3.31 | 3.57 | 3.40 | 0.16 | 0.28 | -0.12 | 2.160 | 0.793 | 36.96 | 18.9 |
| 4.7 | 4.38 | 3.34 | 4.01 | -0.32 | -0.41 | 0.13 | 3.31 | 3.15 | 3.42 | -0.07 | 0.21 | -0.09 | 2.124 | 0.775 | 36.90 | 18.1 |
| 4.8 | 4.08 | 3.33 | 3.59 | -0.19 | -0.34 | 0.11 | 3.46 | 3.06 | 3.30 | -0.17 | 0.08 | -0.02 | 2.071 | 0.790 | 38.43 | 17.6 |
| 4.9 | 3.74 | 3.42 | 3.45 | -0.06 | -0.19 | 0.07 | 3.22 | 2.89 | 2.81 | -0.15 | 0.13 | -0.02 | 2.019 | 0.736 | 36.55 | 16.4 |
| 5.0 | 3.76 | 3.52 | 3.79 | 0.01 | -0.24 | 0.06 | 2.89 | 2.92 | 2.67 | -0.11 | 0.23 | -0.01 | 2.041 | 0.692 | 35.09 | 16.1 |
| 5.1 | 4.07 | 3.56 | 3.82 | 0.05 | -0.29 | 0.01 | 2.80 | 2.97 | 2.88 | 0.01 | 0.23 | -0.04 | 2.074 | 0.694 | 35.90 | 16.6 |
| 5.2 | 4.29 | 3.58 | 3.70 | -0.05 | -0.37 | 0.04 | 3.11 | 3.10 | 2.87 | 0.06 | 0.25 | -0.09 | 2.093 | 0.723 | 38.08 | 17.1 |
| 5.3 | 4.12 | 3.49 | 3.77 | -0.09 | -0.48 | 0.07 | 3.59 | 3.33 | 2.83 | 0.02 | 0.20 | -0.09 | 2.096 | 0.775 | 41.64 | 17.8 |
| 5.4 | 3.61 | 3.11 | 3.80 | -0.08 | -0.52 | 0.11 | 3.70 | 3.45 | 2.98 | -0.02 | 0.05 | -0.11 | 2.046 | 0.826 | 45.20 | 18.0 |
| 5.5 | 3.29 | 2.75 | 3.68 | -0.08 | -0.47 | 0.18 | 3.54 | 3.21 | 3.15 | 0.00 | -0.02 | -0.07 | 1.983 | 0.832 | 46.37 | 17.4 |
| 5.6 | 3.10 | 2.71 | 3.39 | -0.11 | -0.53 | 0.21 | 3.34 | 2.85 | 3.23 | -0.03 | -0.06 | -0.02 | 1.931 | 0.813 | 46.12 | 16.6 |
| 5.7 | 3.03 | 2.81 | 3.21 | -0.12 | -0.51 | 0.25 | 3.12 | 2.74 | 2.99 | -0.07 | -0.30 | 0.07 | 1.902 | 0.776 | 44.82 | 15.7 |
| 5.8 | 2.99 | 2.75 | 3.22 | -0.07 | -0.31 | 0.13 | 3.01 | 2.56 | 2.92 | -0.16 | -0.36 | 0.18 | 1.885 | 0.751 | 44.13 | 15.1 |
| 5.9 | 2.93 | 2.96 | 3.15 | 0.07 | -0.24 | 0.06 | 2.78 | 2.35 | 2.83 | -0.12 | -0.37 | 0.12 | 1.874 | 0.708 | 42.35 | 14.4 |
| 6.0 | 3.00 | 3.15 | 3.18 | 0.09 | -0.09 | 0.09 | 2.56 | 2.40 | 2.67 | -0.01 | -0.38 | 0.16 | 1.888 | 0.674 | 41.01 | 14.1 |
| 6.1 | 3.18 | 3.20 | 3.32 | 0.05 | -0.01 | -0.05 | 2.35 | 2.46 | 2.69 | 0.04 | -0.30 | 0.19 | 1.913 | 0.653 | 40.35 | 14.1 |
| 6.2 | 3.47 | 3.22 | 3.27 | 0.00 | 0.04 | -0.08 | 2.28 | 2.47 | 2.74 | 0.09 | -0.26 | 0.07 | 1.933 | 0.645 | 40.51 | 14.3 |
| 6.3 | 3.75 | 3.26 | 3.28 | -0.11 | 0.10 | -0.07 | 2.35 | 2.43 | 2.68 | 0.08 | -0.21 | 0.09 | 1.958 | 0.635 | 40.53 | 14.5 |
| 6.4 | 3.90 | 3.37 | 3.30 | -0.11 | 0.11 | -0.15 | 2.52 | 2.38 | 2.65 | -0.01 | -0.09 | 0.01 | 1.982 | 0.635 | 41.19 | 14.8 |
| 6.5 | 4.07 | 3.53 | 3.41 | -0.13 | 0.05 | -0.11 | 2.63 | 2.38 | 2.66 | -0.03 | -0.07 | -0.11 | 2.017 | 0.633 | 41.71 | 15.1 |
| 6.6 | 4.23 | 3.72 | 3.38 | -0.09 | 0.08 | 0.03 | 2.88 | 2.46 | 2.76 | -0.14 | -0.09 | -0.17 | 2.052 | 0.658 | 43.99 | 15.8 |
| 6.7 | 4.26 | 3.87 | 3.33 | 0.06 | 0.13 | 0.16 | 3.18 | 2.62 | 2.69 | -0.11 | 0.03 | -0.06 | 2.070 | 0.684 | 46.43 | 16.3 |
| 6.8 | 4.17 | 3.95 | 3.45 | 0.07 | -0.02 | 0.12 | 3.37 | 2.80 | 2.61 | 0.03 | 0.10 | 0.08 | 2.085 | 0.703 | 48.43 | 16.6 |
| 6.9 | 4.21 | 4.07 | 3.60 | -0.01 | -0.11 | -0.01 | 3.48 | 2.98 | 2.66 | 0.10 | -0.04 | 0.10 | 2.115 | 0.718 | 50.23 | 17.2 |
| 7.0 | 4.30 | 4.16 | 3.71 | -0.15 | 0.01 | -0.07 | 3.81 | 3.28 | 2.78 | 0.11 | -0.15 | 0.01 | 2.154 | 0.764 | 54.17 | 18.1 |
| 7.1 | 4.19 | 4.11 | 3.81 | -0.23 | 0.17 | -0.01 | 4.21 | 3.70 | 2.96 | -0.08 | -0.06 | -0.07 | 2.174 | 0.833 | 59.93 | 19.2 |
| 7.2 | 3.88 | 3.81 | 3.73 | -0.09 | 0.08 | 0.05 | 4.58 | 4.02 | 3.20 | -0.17 | 0.11 | -0.03 | 2.154 | 0.913 | 66.65 | 20.0 |
| 7.3 | 3.42 | 3.45 | 3.60 | -0.04 | 0.02 | 0.04 | 4.71 | 4.06 | 3.23 | -0.10 | 0.03 | -0.01 | 2.097 | 0.954 | 70.56 | 20.1 |
| 7.4 | 3.14 | 3.40 | 3.59 | -0.07 | 0.10 | 0.01 | 4.65 | 4.01 | 3.25 | -0.14 | 0.09 | 0.01 | 2.072 | 0.958 | 71.85 | 20.0 |
| 7.5 | 2.89 | 3.29 | 3.62 | 0.02 | 0.03 | 0.03 | 4.65 | 4.23 | 3.27 | -0.17 | 0.21 | -0.05 | 2.058 | 0.984 | 74.80 | 20.3 |
| 7.6 | 2.65 | 3.00 | 3.68 | 0.06 | -0.14 | 0.06 | 4.55 | 4.26 | 3.40 | -0.08 | 0.21 | 0.00 | 2.029 | 1.003 | 77.23 | 20.5 |
| 7.7 | 2.58 | 2.89 | 3.60 | -0.02 | -0.19 | 0.04 | 4.36 | 4.24 | 3.50 | -0.09 | 0.08 | -0.01 | 2.007 | 1.005 | 78.41 | 20.3 |
| 7.8 | 2.62 | 2.79 | 3.65 | 0.07 | -0.17 | 0.05 | 4.42 | 4.28 | 3.41 | -0.17 | 0.02 | -0.02 | 2.008 | 1.005 | 79.48 | 20.4 |
| 7.9 | 2.43 | 2.62 | 3.94 | 0.19 | -0.15 | 0.08 | 4.49 | 4.36 | 3.54 | -0.05 | -0.03 | -0.01 | 2.012 | 1.027 | 82.20 | 20.9 |
| 8.0 | 2.30 | 2.43 | 4.08 | 0.08 | -0.10 | 0.12 | 4.42 | 4.31 | 3.92 | 0.10 | -0.07 | 0.02 | 2.010 | 1.050 | 85.12 | 21.3 |
| 8.1 | 2.22 | 2.32 | 4.11 | -0.07 | -0.05 | 0.07 | 4.33 | 4.32 | 4.38 | 0.05 | -0.03 | 0.14 | 2.012 | 1.080 | 88.64 | 21.8 |
| 8.2 | 2.31 | 2.17 | 3.77 | -0.05 | -0.09 | -0.08 | 4.37 | 4.27 | 4.89 | -0.07 | -0.03 | 0.06 | 2.004 | 1.125 | 93.52 | 22.3 |
| 8.3 | 2.13 | 2.00 | 3.34 | 0.02 | -0.02 | 0.03 | 4.58 | 4.23 | 5.02 | -0.08 | -0.05 | -0.10 | 1.966 | 1.172 | 98.58 | 22.8 |
| 8.4 | 1.90 | 2.00 | 3.15 | 0.08 | -0.03 | 0.18 | 4.48 | 4.03 | 5.09 | -0.01 | 0.02 | 0.02 | 1.931 | 1.173 | 99.88 | 22.6 |
| 8.5 | 1.88 | 2.05 | 2.87 | -0.05 | -0.05 | 0.12 | 4.48 | 4.15 | 5.28 | 0.07 | 0.03 | 0.17 | 1.926 | 1.203 | 103.64 | 23.0 |
| 8.6 | 1.67 | 1.84 | 2.52 | -0.11 | -0.10 | -0.02 | 4.50 | 4.16 | 5.29 | -0.07 | 0.02 | 0.16 | 1.881 | 1.236 | 107.74 | 23.4 |
| 8.7 | 1.55 | 1.79 | 2.30 | -0.05 | -0.07 | -0.03 | 4.33 | 3.99 | 5.24 | -0.13 | -0.01 | 0.12 | 1.840 | 1.228 | 108.29 | 23.1 |
| 8.8 | 1.64 | 1.88 | 2.15 | -0.01 | -0.08 | -0.07 | 4.27 | 3.98 | 5.27 | -0.16 | 0.06 | 0.12 | 1.841 | 1.225 | 109.22 | 23.0 |
| 8.9 | 1.58 | 1.88 | 1.87 | 0.05 | -0.22 | -0.11 | 4.37 | 4.06 | 5.33 | -0.19 | 0.08 | 0.04 | 1.830 | 1.253 | 113.02 | 23.5 |
| 9.0 | 1.56 | 1.87 | 1.63 | 0.16 | -0.33 | -0.05 | 4.40 | 4.13 | 5.25 | -0.16 | -0.13 | 0.01 | 1.814 | 1.266 | 115.49 | 23.8 |
| 9.1 | 1.46 | 1.79 | 1.39 | 0.17 | -0.13 | -0.03 | 4.58 | 4.23 | 5.21 | -0.07 | -0.31 | 0.01 | 1.799 | 1.299 | 119.81 | 24.4 |
| 9.2 | 1.15 | 1.74 | 1.22 | 0.19 | 0.02 | 0.00 | 4.62 | 4.39 | 4.99 | -0.03 | -0.24 | 0.07 | 1.766 | 1.322 | 123.29 | 24.9 |
| 9.3 | 0.98 | 1.41 | 1.28 | 0.15 | 0.09 | -0.09 | 4.51 | 4.48 | 4.94 | 0.04 | -0.16 | 0.10 | 1.736 | 1.338 | 126.12 | 25.2 |
| 9.4 | 0.83 | 1.26 | 1.17 | 0.12 | 0.06 | -0.16 | 4.42 | 4.29 | 5.02 | 0.04 | -0.07 | 0.02 | 1.701 | 1.345 | 128.12 | 25.3 |
| 9.5 | 0.78 | 1.36 | 1.06 | 0.14 | 0.02 | -0.11 | 4.30 | 4.25 | 5.15 | 0.03 | -0.10 | -0.09 | 1.696 | 1.346 | 129.58 | 25.3 |
| 9.6 | 0.78 | 1.27 | 0.67 | 0.16 | 0.11 | -0.03 | 4.30 | 4.48 | 5.20 | 0.13 | -0.12 | -0.07 | 1.681 | 1.386 | 134.88 | 26.2 |
| 9.7 | 0.65 | 1.03 | 0.48 | 0.02 | 0.13 | -0.01 | 4.32 | 4.49 | 5.00 | 0.18 | 0.00 | -0.06 | 1.640 | 1.404 | 137.99 | 26.6 |
| 9.8 | 0.54 | 0.89 | 0.31 | -0.06 | 0.02 | 0.01 | 4.33 | 4.50 | 5.04 | 0.10 | 0.06 | -0.03 | 1.619 | 1.429 | 141.89 | 27.2 |
| 9.9 | 0.37 | 0.66 | -0.03 | -0.07 | -0.03 | -0.02 | 4.29 | 4.53 | 4.87 | 0.01 | -0.08 | -0.01 | 1.566 | 1.456 | 146.12 | 28.0 |
| 10.0 | 0.22 | 0.42 | -0.14 | 0.01 | 0.17 | -0.05 | 4.20 | 4.36 | 4.59 | -0.05 | -0.06 | -0.04 | 1.509 | 1.452 | 147.21 | 28.2 |
| 10.1 | 0.13 | 0.39 | -0.11 | 0.08 | 0.11 | -0.03 | 4.08 | 4.21 | 4.46 | -0.01 | 0.13 | -0.10 | 1.481 | 1.434 | 146.83 | 27.9 |
| 10.2 | 0.12 | 0.36 | -0.22 | 0.07 | -0.03 | 0.06 | 3.97 | 4.16 | 4.50 | 0.08 | 0.11 | -0.13 | 1.466 | 1.436 | 148.44 | 28.0 |
| 10.3 | 0.10 | 0.32 | -0.47 | -0.01 | -0.06 | 0.17 | 4.02 | 4.15 | 4.38 | 0.10 | 0.03 | -0.05 | 1.443 | 1.449 | 151.30 | 28.5 |
| 10.4 | -0.04 | 0.26 | -0.61 | -0.05 | -0.03 | 0.16 | 3.99 | 4.16 | 4.13 | 0.01 | 0.00 | 0.11 | 1.409 | 1.454 | 153.24 | 29.0 |
| 10.5 | -0.15 | 0.14 | -0.57 | 0.02 | -0.01 | 0.01 | 4.04 | 4.25 | 3.95 | -0.01 | 0.03 | 0.19 | 1.394 | 1.463 | 155.65 | 29.3 |
| 10.6 | -0.44 | -0.09 | -0.63 | 0.01 | -0.06 | -0.12 | 3.94 | 4.24 | 3.90 | 0.02 | 0.04 | 0.09 | 1.353 | 1.489 | 159.92 | 30.3 |
| 10.7 | -0.51 | -0.30 | -0.70 | 0.06 | -0.08 | -0.10 | 3.71 | 4.20 | 3.76 | 0.00 | -0.02 | -0.02 | 1.307 | 1.488 | 161.33 | 30.7 |
| 10.8 | -0.56 | -0.49 | -0.70 | 0.06 | -0.05 | -0.04 | 3.58 | 4.07 | 3.65 | 0.09 | -0.06 | -0.04 | 1.271 | 1.482 | 162.22 | 30.9 |
| 10.9 | -0.56 | -0.71 | -0.76 | -0.02 | -0.03 | -0.01 | 3.44 | 4.01 | 3.64 | 0.11 | -0.04 | -0.02 | 1.242 | 1.489 | 164.50 | 31.4 |
| 11.0 | -0.55 | -0.94 | -0.93 | -0.07 | -0.01 | -0.02 | 3.44 | 3.68 | 3.54 | 0.04 | -0.06 | -0.02 | 1.192 | 1.491 | 166.28 | 32.2 |
| 11.1 | -0.69 | -0.87 | -0.98 | -0.02 | -0.01 | 0.00 | 3.42 | 3.44 | 3.30 | 0.01 | -0.04 | -0.03 | 1.150 | 1.473 | 165.75 | 32.3 |
| 11.2 | -0.81 | -0.91 | -0.92 | -0.03 | 0.02 | -0.01 | 3.27 | 3.37 | 3.23 | 0.03 | -0.09 | -0.02 | 1.124 | 1.465 | 166.28 | 32.5 |
| 11.3 | -0.84 | -1.02 | -1.03 | -0.03 | 0.10 | 0.01 | 3.10 | 3.20 | 3.18 | 0.01 | -0.01 | -0.03 | 1.082 | 1.461 | 167.28 | 33.1 |
| 11.4 | -0.82 | -1.00 | -1.09 | -0.02 | 0.00 | 0.00 | 3.04 | 2.92 | 3.00 | 0.01 | 0.06 | -0.02 | 1.041 | 1.434 | 165.64 | 33.1 |
| 11.5 | -0.89 | -0.82 | -1.05 | -0.03 | 0.00 | 0.01 | 2.98 | 2.86 | 2.86 | 0.03 | -0.01 | -0.04 | 1.031 | 1.408 | 164.09 | 32.5 |
| 11.6 | -0.96 | -0.85 | -1.08 | -0.06 | 0.02 | 0.05 | 2.87 | 2.91 | 2.83 | 0.01 | 0.03 | -0.03 | 1.016 | 1.412 | 166.06 | 33.0 |
| 11.7 | -1.00 | -0.98 | -1.14 | -0.05 | -0.03 | 0.07 | 2.78 | 2.83 | 2.67 | -0.04 | 0.04 | 0.03 | 0.977 | 1.413 | 167.55 | 33.9 |
| 11.8 | -1.07 | -0.99 | -1.11 | 0.01 | -0.06 | 0.01 | 2.63 | 2.65 | 2.53 | -0.03 | 0.01 | 0.06 | 0.937 | 1.391 | 166.35 | 34.1 |
| 11.9 | -1.08 | -0.97 | -1.06 | -0.02 | -0.06 | -0.01 | 2.48 | 2.61 | 2.46 | -0.01 | -0.04 | 0.01 | 0.918 | 1.371 | 165.37 | 34.0 |
| 12.0 | -1.06 | -1.04 | -1.07 | -0.02 | 0.00 | 0.01 | 2.34 | 2.51 | 2.43 | -0.03 | -0.07 | 0.02 | 0.891 | 1.360 | 165.39 | 34.3 |
| 12.5 | -1.03 | -1.03 | -1.02 | 0.01 | 0.01 | 0.02 | 2.00 | 2.05 | 1.90 | 0.00 | -0.02 | 0.02 | 0.777 | 1.276 | 161.72 | 35.1 |
| 13.0 | -0.87 | -0.89 | -0.92 | -0.04 | -0.02 | -0.05 | 1.57 | 1.67 | 1.62 | 0.03 | 0.04 | -0.03 | 0.690 | 1.172 | 154.38 | 34.7 |
| 13.5 | -0.69 | -0.72 | -0.77 | 0.02 | 0.01 | -0.01 | 1.38 | 1.33 | 1.31 | 0.01 | 0.00 | -0.02 | 0.631 | 1.061 | 145.18 | 33.4 |
| 14.0 | -0.63 | -0.56 | -0.65 | 0.02 | -0.03 | -0.03 | 1.19 | 1.29 | 1.15 | 0.02 | -0.01 | -0.02 | 0.609 | 0.992 | 140.76 | 31.9 |
| 14.5 | -0.62 | -0.58 | -0.63 | 0.01 | 0.00 | 0.04 | 1.03 | 1.18 | 0.96 | 0.02 | 0.01 | -0.01 | 0.553 | 0.958 | 140.78 | 33.7 |
| 15.0 | -0.49 | -0.48 | -0.46 | 0.01 | -0.02 | 0.01 | 0.83 | 0.94 | 0.82 | 0.02 | 0.01 | 0.00 | 0.504 | 0.856 | 130.08 | 32.7 |
| 15.5 | -0.36 | -0.41 | -0.31 | 0.00 | -0.01 | 0.00 | 0.73 | 0.77 | 0.69 | 0.03 | -0.03 | -0.01 | 0.477 | 0.766 | 120.32 | 31.1 |
| 16.0 | -0.28 | -0.30 | -0.21 | -0.02 | -0.01 | 0.01 | 0.63 | 0.68 | 0.63 | 0.01 | -0.01 | 0.01 | 0.466 | 0.694 | 112.47 | 29.2 |
| 16.5 | -0.19 | -0.23 | -0.14 | 0.00 | 0.01 | -0.01 | 0.57 | 0.62 | 0.57 | 0.00 | -0.02 | -0.01 | 0.464 | 0.634 | 105.97 | 27.1 |
| 17.0 | -0.13 | -0.17 | -0.11 | -0.02 | 0.00 | 0.00 | 0.46 | 0.54 | 0.51 | 0.01 | 0.00 | 0.00 | 0.440 | 0.572 | 98.61 | 26.7 |
| 17.5 | -0.03 | -0.09 | -0.03 | -0.01 | 0.00 | 0.00 | 0.42 | 0.44 | 0.42 | -0.01 | -0.01 | 0.01 | 0.436 | 0.490 | 86.86 | 24.2 |
| 18.0 | 0.02 | -0.01 | 0.06 | 0.01 | 0.00 | 0.00 | 0.38 | 0.38 | 0.41 | 0.00 | -0.01 | 0.00 | 0.454 | 0.427 | 77.89 | 21.0 |
| 18.5 | 0.10 | 0.05 | 0.08 | -0.01 | 0.00 | 0.00 | 0.34 | 0.35 | 0.37 | 0.00 | -0.01 | 0.00 | 0.468 | 0.375 | 70.30 | 18.5 |
| 19.0 | 0.15 | 0.13 | 0.16 | -0.01 | -0.01 | 0.00 | 0.32 | 0.31 | 0.33 | 0.01 | 0.00 | 0.00 | 0.497 | 0.321 | 61.82 | 15.2 |
| 19.5 | 0.20 | 0.17 | 0.21 | -0.01 | 0.00 | 0.00 | 0.29 | 0.28 | 0.30 | 0.00 | -0.01 | 0.01 | 0.521 | 0.279 | 55.23 | 12.9 |
| 20.0 | 0.24 | 0.22 | 0.24 | 0.00 | 0.01 | 0.00 | 0.27 | 0.25 | 0.28 | 0.00 | -0.01 | 0.00 | 0.542 | 0.244 | 49.50 | 11.1 |
| 20.5 | 0.29 | 0.28 | 0.28 | 0.00 | 0.00 | 0.00 | 0.23 | 0.24 | 0.25 | 0.00 | 0.00 | 0.00 | 0.570 | 0.212 | 44.08 | 9.1 |
| 21.0 | 0.31 | 0.32 | 0.31 | 0.00 | 0.01 | 0.00 | 0.23 | 0.24 | 0.24 | 0.00 | 0.00 | 0.00 | 0.594 | 0.196 | 41.81 | 7.9 |
| 21.5 | 0.34 | 0.33 | 0.34 | 0.00 | 0.00 | 0.00 | 0.20 | 0.22 | 0.22 | 0.00 | 0.00 | 0.00 | 0.607 | 0.176 | 38.32 | 7.1 |
| 22.0 | 0.37 | 0.36 | 0.37 | -0.01 | 0.00 | 0.00 | 0.19 | 0.20 | 0.20 | 0.00 | 0.00 | 0.00 | 0.626 | 0.157 | 34.97 | 6.2 |
| 22.5 | 0.40 | 0.38 | 0.40 | -0.01 | 0.00 | 0.00 | 0.18 | 0.18 | 0.18 | 0.00 | 0.00 | 0.00 | 0.645 | 0.140 | 31.85 | 5.3 |
| 23.0 | 0.42 | 0.41 | 0.42 | 0.00 | 0.00 | 0.00 | 0.16 | 0.16 | 0.17 | -0.01 | 0.00 | 0.00 | 0.658 | 0.124 | 28.89 | 4.8 |
| 23.5 | 0.45 | 0.44 | 0.45 | 0.00 | 0.00 | 0.00 | 0.15 | 0.14 | 0.15 | 0.00 | 0.00 | 0.00 | 0.679 | 0.111 | 26.48 | 4.1 |

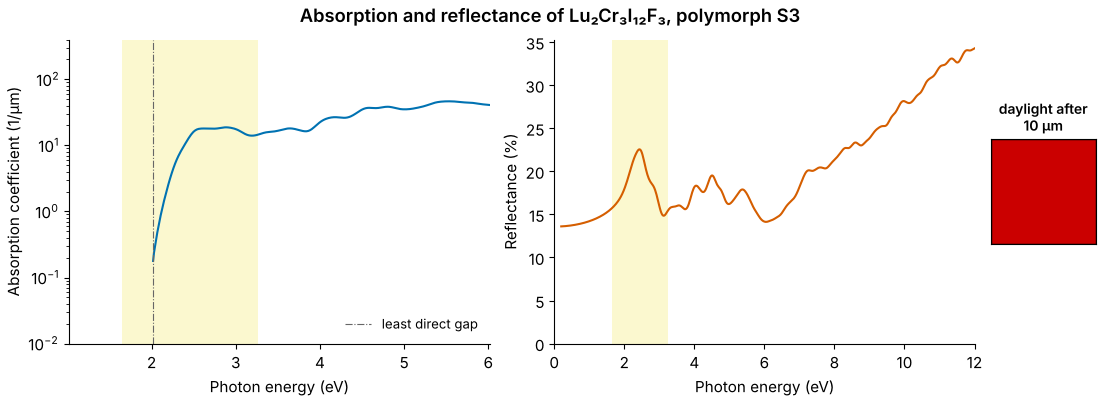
The absorption coefficient of the mean permittivity (left), and the reflectance face on as a mean over polarisations, smoothed by 0.05 eV (middle), moved up by 0.52 eV to HSE06's gap. Yellow marks the visible range. The square is the colour of daylight after 10 µm of the crystal, with no loss to reflection.

Daylight that has passed 10 µm of the crystal has the CIELAB coordinates L* 37, a* 82, b* 64, which is dark red. With no shift it has L* 0, a* 0, b* 0, which is black. Daylight and the eye are the CIE's standards, D65 and the observer of 1931.

These are the most prominent peaks of the mean ε₂ between bands below 12 eV, after smoothing by 0.1 eV. The shares are those of the transitions within 0.25 eV of each, by the shells on which they start and end.

| Energy (eV) | ε₂ | Largest shares |
| --- | --- | --- |
| 2.60 | 3.18 | I p → Cr d 59% and I p → I p 28% |
| 4.60 | 3.36 | I p → Cr d 71% and Cr d → Cr d 8% |
| 5.42 | 3.29 | I p → Cr d 44%, I p → Lu d 19% and Cr d → Cr d 10% |
| 9.18 | 4.66 | I p → I d 23%, I p → Lu d 18% and I p → I p 11% |

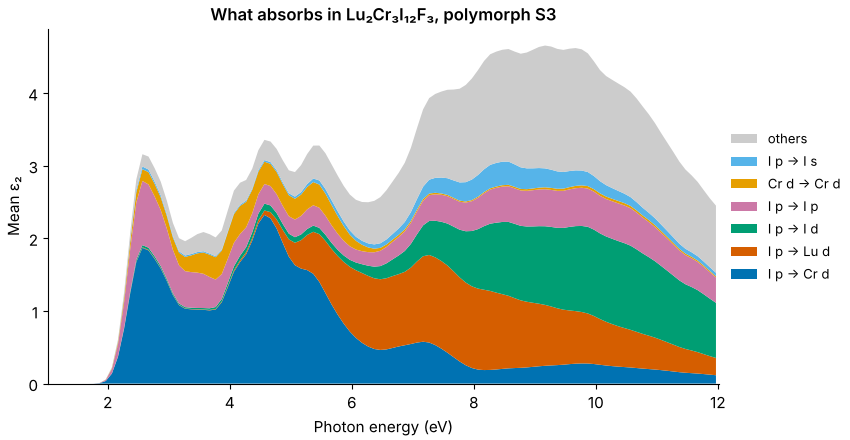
The mean ε₂, moved up by 0.52 eV to HSE06's gap, smoothed by 0.1 eV and split by the shells on which its transitions start and end. The shares are those at the coarser mesh's points, by the states' weights in the atoms' spheres.

#### Energy loss and films

A fast electron loses energy in proportion to −Im(1/ε), which peaks at a plasmon, where ε₁ passes through zero. A peak at which ε₁ stays far from zero comes from transitions between bands, and the main plasmon can lie above the range shown. Local fields, which are left out, move such peaks, and transitions above 30 eV count here only by their static part.

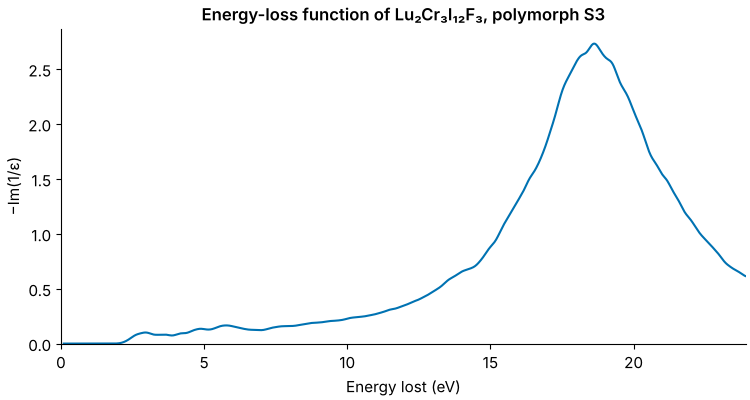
The loss function of the mean permittivity, as fast electrons would see it at small angles, moved up by 0.52 eV to HSE06's gap, smoothed by 0.1 eV.

| Peak (eV) | −Im(1/ε) | ε₁ there | ε₂ there |
| --- | --- | --- | --- |
| 18.62 | 2.73 | 0.09 | 0.34 |

A free-standing film of thickness d passes the share |(1 − r²) e^(iδ) / (1 − r² e^(2iδ))|² of the light, with r = (√ε − 1)/(√ε + 1) and δ = 2π √ε d/λ. The table gives it in %, for the mean permittivity.

| Wavelength (nm) | 50 nm | 200 nm | 1000 nm |
| --- | --- | --- | --- |
| 193 | 10.4 | 0.0 | 0.0 |
| 248 | 14.3 | 0.1 | 0.0 |
| 355 | 30.7 | 2.7 | 0.0 |
| 405 | 31.0 | 3.1 | 0.0 |
| 486 | 23.6 | 2.0 | 0.0 |
| 589 | 45.5 | 53.1 | 26.8 |
| 656 | 54.9 | 50.7 | 58.7 |
| 1064 | 77.2 | 84.1 | 80.2 |
| 1550 | 87.7 | 58.0 | 83.8 |
| 2500 | 94.9 | 63.2 | 72.1 |

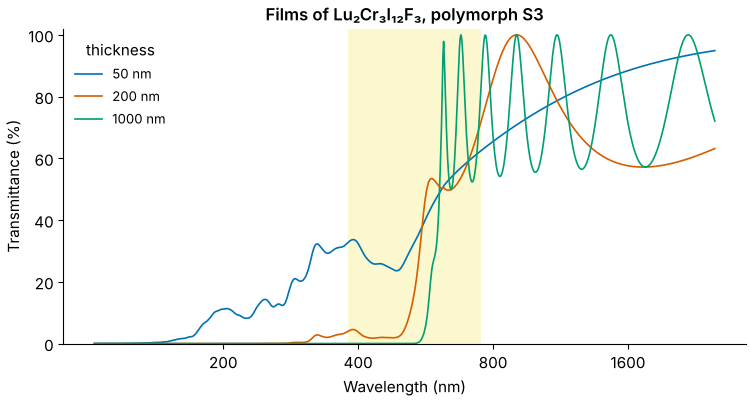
The transmittance of free-standing films of fine grains, with their interference fringes, moved up by 0.52 eV to HSE06's gap. Yellow marks the visible range.

#### Refractive index

Under the gap the principal indices are the roots of the tensor's eigenvalues, and the birefringence is the greatest less the least. The lattice's part, which lowers the index in the infrared, is left out.

| Wavelength (nm) | Least | Middle | Greatest | Mean | Birefringence |
| --- | --- | --- | --- | --- | --- |
| 656 | 2.275 | 2.441 | 2.483 | 2.399 | 0.208 |
| 1064 | 2.147 | 2.256 | 2.279 | 2.227 | 0.133 |
| 1550 | 2.120 | 2.220 | 2.240 | 2.193 | 0.121 |
| 2500 | 2.106 | 2.203 | 2.221 | 2.177 | 0.115 |
| 5000 | 2.100 | 2.195 | 2.213 | 2.169 | 0.112 |

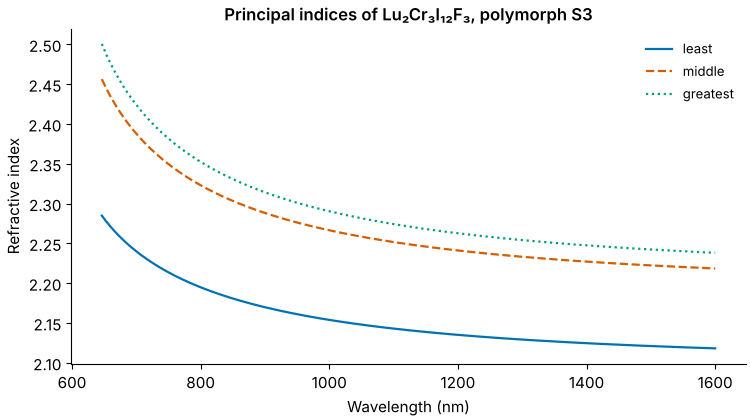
The three principal refractive indices where the crystal doesn't absorb by direct transitions, moved up by 0.52 eV to HSE06's gap. The lattice's part is left out.

Up to 1.51 eV the mean permittivity fits Sellmeier's form n² = 3.2413 + 1.4574 λ²/(λ² − 0.17505), with λ in µm, and misses by 3.4e-04 as a root mean square. From it come the group index, n − λ dn/dλ, and the dispersion of the group velocity, λ³/(2πc²) d²n/dλ². The lattice's part, which turns the dispersion negative in the infrared, is left out.

| Wavelength (nm) | Index | Group index | Dispersion (fs²/mm) |
| --- | --- | --- | --- |
| 1064 | 2.228 | 2.370 | 978 |
| 1550 | 2.194 | 2.250 | 508 |
| 2500 | 2.177 | 2.197 | 273 |

#### As a solar absorber

A film of thickness d with a mirror behind it absorbs the share 1 − exp(−2αd) of each energy in the standard spectrum AM1.5G (ASTM G173, 1000 W/m²), which gives its short-circuit current J. Its dark current is taken as the emission of a perfect absorber with its gap of 2.0159 eV, without spin–orbit coupling, at 300 K: J₀ = 2πq (kT)³ (x² + 2x + 2) exp(−x)/(h³c²) = 2.33e-28 mA/cm², with q the electron's charge and x the gap over kT. So a weak edge lowers the current, and isn't allowed to raise the open-circuit voltage, V = kT ln(J/J₀ + 1)/q. The efficiency is the greatest power on the diode's curve, J × V × the fill factor, over the sunlight's. All the sunlight above the gap would give 14.2 mA/cm² and 22.5%, which is Shockley and Queisser's limit. Defects, reflection and transport are left out.

| Thickness (nm) | J (mA/cm²) | Share of the light above the gap (%) | V (V) | Fill factor | Efficiency (%) |
| --- | --- | --- | --- | --- | --- |
| 50 | 7.76 | 55 | 1.698 | 0.922 | 12.1 |
| 100 | 9.93 | 70 | 1.704 | 0.922 | 15.6 |
| 200 | 11.31 | 79 | 1.708 | 0.922 | 17.8 |
| 500 | 12.57 | 88 | 1.710 | 0.922 | 19.8 |
| 1000 | 13.29 | 93 | 1.712 | 0.923 | 21.0 |
| 2000 | 13.80 | 97 | 1.713 | 0.923 | 21.8 |
| 5000 | 14.12 | 99 | 1.713 | 0.923 | 22.3 |

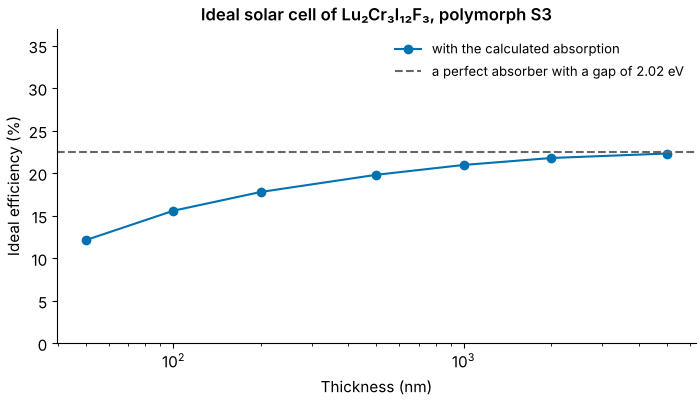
An ideal solar cell's efficiency against the film's thickness, with two passes of the light and a perfect absorber's dark current.

#### Error bars

Each value was found again from the coarser mesh's spectrum, and with the gap raised by its own error bar. Its error bar is the root of the sum of the two changes' squares. That covers the sampling of the Brillouin zone alone. The last column has each value with r²SCAN+rVV10+U's own gap, and so shows how much it hangs on the functional. Neither covers excitons, local fields or the lattice's motion.

|  | Finer mesh | Coarser mesh | Gap raised by its error bar | ± | With no shift |
| --- | --- | --- | --- | --- | --- |
| Mean electronic permittivity after the shift | 4.698 | 4.729 | 4.698 | 0.031 | 5.108 |
| Least principal permittivity | 4.403 | 4.441 | 4.403 | 0.038 | 4.747 |
| Greatest principal permittivity | 4.885 | 4.910 | 4.884 | 0.025 | 5.339 |
| Mean index at 1064 nm | 2.2275 | 2.2350 | 2.2273 | 0.0075 | 2.3713 |
| Birefringence at 1064 nm without local fields | 0.1329 | 0.1253 | 0.1329 | 0.0076 | 0.1781 |
| Energy at which absorption first reaches 1 per µm (eV) | 2.119 | 2.082 | 2.119 | 0.036 | 1.623 |
| Absorption 0.5 eV above the least direct gap (1/µm) | 16.84 | 21.69 | 16.85 | 4.85 | 13.22 |
| Absorption 1 eV above the least direct gap (1/µm) | 17.24 | 15.96 | 17.25 | 1.28 | 14.06 |
| Ideal solar efficiency of a 500 nm film (%) | 19.82 | 20.58 | 19.81 | 0.76 | 28.30 |
| Ideal solar efficiency of a 2 µm film (%) | 21.79 | 22.14 | 21.79 | 0.35 | 30.94 |
| Solar limit of a perfect absorber with the same gap (%) | 22.49 | 22.49 | 22.48 | 0.02 | 32.11 |
| Reflectance at 589 nm (%) | 19.17 | 19.56 | 19.16 | 0.38 | 20.35 |

The error bar of HSE06's gaps is the 0.0008 eV between its two meshes, and covers the mesh alone.

#### Limits

The shift rests on HSE06. Another hybrid can give another gap, which the error bars don't cover.

Local fields differ between the axes, so they can change the birefringence by far more than its error bar here. A self-consistent response to a field includes them, and this spectrum doesn't.

Gaussians at a few k-points give the absorption just above the edge as separate bumps, and what they spill under the least direct gap is cut from ε₂ but kept in ε₁. So the onset and any thin film's efficiency are rough.

Transitions within an open shell (d–d or f–f), which are weak but can set a crystal's colour, aren't described by independent electrons. Nor are the multiplets and the pull of a hole left in such a shell, so an edge that starts on one is rough.



Further known sources of error: the limited number of empty bands.

## Carrier masses of Lu2Cr3I12F3 (S3)

The bands are VASP's, in r²SCAN, with a Hubbard U where the polymorph has one.

The values are those of state S3, which stands for the polymorph.

### The bands

The cell, in Å, is the one relaxed in r²SCAN+rVV10, with 40 atoms. Tensors below are in its Cartesian frame, directions in square brackets are the nearest short multiples of its vectors, within 8°, and k-points are fractions of its reciprocal vectors.

```
   10.7795    -0.0069    -0.0318
    2.1948    11.6624     0.0283
    3.1387     3.4207    11.1757
```

The density was found in r²SCAN+U without spin–orbit coupling, in VASP, with plane waves to 500 eV on a 3×3×3 mesh. rVV10, which serves the forces, is left out. U − J is 2 eV on Cr d, as fixed by matching HSE06's moment in this compound. The moments were started parallel, as in the lowest of the calculated orders that fit this cell, and the cell ended with 18.0 μB. That state is kept at every temperature. That parts the two spins' edges by 168 meV for holes and over 1.2 eV for electrons. Once heat disorders the moments both spins would count alike, which can double a band's effective density of states and add up to (k/e) ln 2 to the size of its Seebeck coefficient.

VASP printed these iterations, with the energy, its change and the residuals:

```
       N       E                     dE             d eps       ncg     rms          rms(c)
DAV:   1     0.612032091107E+04    0.61203E+04   -0.13049E+05 24030   0.281E+03
DAV:   2     0.142245940886E+04   -0.46979E+04   -0.40978E+04 20175   0.121E+03
DAV:   3    -0.497237076202E+03   -0.19197E+04   -0.17790E+04 25155   0.559E+02
DAV:   4    -0.960182963559E+03   -0.46295E+03   -0.44720E+03 27705   0.275E+02
DAV:   5    -0.101177157714E+04   -0.51589E+02   -0.50064E+02 27840   0.990E+01
DAV:   6    -0.101834430557E+04   -0.65727E+01   -0.63733E+01 28530   0.369E+01    0.489E+01
DAV:   7    -0.910628313051E+03    0.10772E+03   -0.12231E+02 25335   0.738E+01    0.289E+01
DAV:   8    -0.913254483155E+03   -0.26262E+01   -0.26937E+01 27105   0.327E+01    0.221E+01
DAV:   9    -0.914510007641E+03   -0.12555E+01   -0.87119E+00 27840   0.234E+01    0.132E+01
DAV:  10    -0.914890804212E+03   -0.38080E+00   -0.54557E+00 27630   0.161E+01    0.713E+00
DAV:  11    -0.915149367113E+03   -0.25856E+00   -0.20635E+00 23385   0.116E+01    0.431E+00
DAV:  12    -0.915172292039E+03   -0.22925E-01   -0.19549E+00 24630   0.109E+01    0.204E+00
DAV:  13    -0.915190860236E+03   -0.18568E-01   -0.38822E-01 24120   0.528E+00    0.127E+00
DAV:  14    -0.915192858915E+03   -0.19987E-02   -0.12641E-01 26970   0.190E+00    0.102E+00
DAV:  15    -0.915195619373E+03   -0.27605E-02   -0.57466E-02 26970   0.159E+00    0.591E-01
DAV:  16    -0.915200701304E+03   -0.50819E-02   -0.45536E-02 25800   0.800E-01    0.412E-01
DAV:  17    -0.915200090729E+03    0.61058E-03   -0.65658E-03 23325   0.476E-01    0.311E-01
DAV:  18    -0.915199185462E+03    0.90527E-03   -0.28464E-03 18675   0.513E-01    0.157E-01
DAV:  19    -0.915199321266E+03   -0.13580E-03   -0.54032E-03 24330   0.406E-01    0.121E-01
DAV:  20    -0.915199188271E+03    0.13299E-03   -0.22867E-03 16200   0.373E-01    0.510E-02
DAV:  21    -0.915199342020E+03   -0.15375E-03   -0.10982E-03 17895   0.136E-01    0.309E-02
DAV:  22    -0.915199323330E+03    0.18690E-04   -0.14731E-04 12045   0.835E-02    0.197E-02
DAV:  23    -0.915199302995E+03    0.20336E-04   -0.35006E-05  9930   0.837E-02    0.105E-02
DAV:  24    -0.915199272389E+03    0.30606E-04   -0.30878E-05  9705   0.708E-02    0.723E-03
DAV:  25    -0.915199265239E+03    0.71499E-05   -0.41502E-05  9675   0.632E-02
   1 F= -.91519927E+03 E0= -.91519927E+03  d E =-.226929E-12  mag=    18.0000
```

Transport needs the bands' slopes within a few kT of each edge, which a uniform mesh smooths over where a valley is narrow. So the levels were found on a 4×4×4 mesh, and its spacing was then halved at some of the places where a band bends sharply near an edge, the sharpest first. That gave 106 distinct k-points, 36 of them on the uniform mesh. 48 valence and 12 conduction levels come within 1.2 eV of the edges, and BoltzTraP2 fitted each by a Fourier series that reaches 83 Å in real space. The density, the levels and the fit took 17189 s on 60 CPUs (Intel Xeon).

These are the levels in eV that VASP returned at those k-points, beginning with the nearest to either edge. V1 is the highest valence level and C1 the lowest conduction level.

| k | V3 | V2 | V1 | C1 | C2 | C3 |
| --- | --- | --- | --- | --- | --- | --- |
| (0.5, 0, 0) | 1.4677 | 1.4689 | 1.6388 | 3.1409 | 3.1783 | 3.2310 |
| (0.5, 0, 0.125) | 1.4639 | 1.4710 | 1.6382 | 3.1358 | 3.1789 | 3.2442 |
| (0.375, 0, 0) | 1.4714 | 1.4818 | 1.6381 | 3.1426 | 3.1803 | 3.2203 |
| (0.375, 0, −0.125) | 1.4736 | 1.4915 | 1.6381 | 3.1381 | 3.1755 | 3.2227 |
| (0.5, 0.125, 0.25) | 1.4437 | 1.5003 | 1.6055 | 3.1274 | 3.2034 | 3.2607 |
| (0.5, 0, 0.25) | 1.4627 | 1.4740 | 1.6369 | 3.1294 | 3.1931 | 3.2554 |
| (0.375, 0, 0.125) | 1.4593 | 1.4767 | 1.6368 | 3.1358 | 3.1919 | 3.2384 |
| (0.375, 0, −0.25) | 1.4751 | 1.4962 | 1.6368 | 3.1315 | 3.1836 | 3.2347 |
| (0.25, 0, 0) | 1.4878 | 1.5020 | 1.6360 | 3.1448 | 3.1883 | 3.2106 |
| (0.375, −0.125, −0.375) | 1.4631 | 1.5030 | 1.6079 | 3.1287 | 3.2125 | 3.2651 |
| (0.25, 0, −0.125) | 1.4928 | 1.5157 | 1.6358 | 3.1416 | 3.1805 | 3.2007 |
| (0.5, 0.125, 0.375) | 1.4640 | 1.4920 | 1.6078 | 3.1289 | 3.2210 | 3.2577 |
| (0.5, 0, 0.375) | 1.4638 | 1.4887 | 1.6355 | 3.1365 | 3.2048 | 3.2478 |
| (0.375, 0, 0.25) | 1.4499 | 1.4834 | 1.6349 | 3.1311 | 3.2119 | 3.2465 |
| (0.375, −0.125, −0.25) | 1.4527 | 1.5109 | 1.6067 | 3.1298 | 3.1967 | 3.2556 |
| (0.5, 0, 0.5) | 1.4599 | 1.4988 | 1.6348 | 3.1481 | 3.1936 | 3.2611 |
| (0.375, 0, −0.375) | 1.4702 | 1.4992 | 1.6348 | 3.1370 | 3.1981 | 3.2388 |
| (0.25, 0, 0.125) | 1.4602 | 1.4980 | 1.6343 | 3.1401 | 3.2055 | 3.2335 |
| (0.25, 0, −0.25) | 1.4843 | 1.5225 | 1.6341 | 3.1356 | 3.1849 | 3.2041 |
| (0.375, 0, 0.375) | 1.4575 | 1.5016 | 1.6334 | 3.1401 | 3.2084 | 3.2483 |
| (0.125, 0, 0) | 1.5080 | 1.5189 | 1.6327 | 3.1473 | 3.1927 | 3.2248 |
| (0.375, 0.125, 0.25) | 1.4457 | 1.5058 | 1.6022 | 3.1320 | 3.2155 | 3.2445 |
| (0.5, 0.25, 0.25) | 1.4305 | 1.5200 | 1.5380 | 3.1324 | 3.2199 | 3.2487 |
| (0.25, −0.125, −0.375) | 1.4646 | 1.5213 | 1.6063 | 3.1326 | 3.2109 | 3.2337 |
| (0.125, 0, −0.125) | 1.5040 | 1.5330 | 1.6320 | 3.1457 | 3.1866 | 3.2025 |
| (0.25, 0, 0.25) | 1.4576 | 1.5087 | 1.6314 | 3.1398 | 3.2185 | 3.2359 |
| (0.25, 0, −0.375) | 1.4583 | 1.5247 | 1.6313 | 3.1389 | 3.1925 | 3.2155 |
| (0.125, 0, 0.125) | 1.4727 | 1.5205 | 1.6312 | 3.1476 | 3.2024 | 3.2374 |
| (0, 0, 0) | 1.5198 | 1.5252 | 1.6309 | 3.1489 | 3.1957 | 3.2407 |
| (0, 0, 0.125) | 1.4963 | 1.5349 | 1.6297 | 3.1497 | 3.1939 | 3.2200 |
| (0.125, 0, −0.25) | 1.4782 | 1.5428 | 1.6295 | 3.1437 | 3.1810 | 3.1994 |
| (0.25, 0, 0.375) | 1.4564 | 1.5230 | 1.6292 | 3.1489 | 3.1979 | 3.2408 |
| (0.25, 0, 0.5) | 1.4413 | 1.5265 | 1.6291 | 3.1502 | 3.1888 | 3.2343 |
| (0.375, 0.125, 0.375) | 1.4511 | 1.5040 | 1.6056 | 3.1360 | 3.2219 | 3.2463 |
| (0.25, −0.125, −0.25) | 1.4732 | 1.5260 | 1.6057 | 3.1362 | 3.1998 | 3.2223 |
| (0.5, 0.125, 0.125) | 1.4275 | 1.5036 | 1.6052 | 3.1364 | 3.1890 | 3.2407 |
| (0.25, −0.25, 0.5) | 1.4373 | 1.4971 | 1.5509 | 3.1368 | 3.2251 | 3.2659 |
| (0.375, 0.125, 0.125) | 1.4381 | 1.5038 | 1.6018 | 3.1370 | 3.1964 | 3.2237 |
| (0.125, 0, 0.25) | 1.4585 | 1.5341 | 1.6276 | 3.1507 | 3.1986 | 3.2255 |
| (0.25, −0.125, 0.125) | 1.4388 | 1.4944 | 1.6041 | 3.1380 | 3.2155 | 3.2414 |
| (0.5, 0.25, 0.5) | 1.4438 | 1.4877 | 1.5639 | 3.1381 | 3.2257 | 3.2436 |
| (0.375, −0.125, 0.25) | 1.4487 | 1.4782 | 1.6068 | 3.1382 | 3.2063 | 3.2405 |
| (0, 0, 0.25) | 1.4630 | 1.5478 | 1.6264 | 3.1528 | 3.1805 | 3.2132 |
| (0.375, −0.125, 0.125) | 1.4303 | 1.4865 | 1.6069 | 3.1385 | 3.1936 | 3.2464 |
| (0.125, 0, −0.375) | 1.4409 | 1.5478 | 1.6260 | 3.1445 | 3.1767 | 3.2128 |
| (0.5, 0.5, 0.5) | 1.4413 | 1.5121 | 1.5360 | 3.1389 | 3.2376 | 3.2570 |
| (0.125, −0.125, −0.375) | 1.4546 | 1.5424 | 1.6016 | 3.1391 | 3.2004 | 3.2177 |
| (0.25, 0.5, 0) | 1.3853 | 1.4108 | 1.4502 | 3.1393 | 3.1998 | 3.2500 |
| (0.125, 0, 0.375) | 1.4462 | 1.5456 | 1.6241 | 3.1573 | 3.1763 | 3.2318 |
| (0.5, 0.125, −0.25) | 1.4429 | 1.4728 | 1.6081 | 3.1410 | 3.1886 | 3.2359 |
| (0.375, −0.125, −0.125) | 1.4401 | 1.5115 | 1.6067 | 3.1416 | 3.1868 | 3.2370 |
| (0, 0, 0.375) | 1.4341 | 1.5564 | 1.6223 | 3.1557 | 3.1656 | 3.2215 |
| (0.25, −0.125, 0.25) | 1.4586 | 1.4931 | 1.6026 | 3.1424 | 3.2133 | 3.2395 |
| (0.375, 0.125, 0) | 1.4475 | 1.4960 | 1.6032 | 3.1428 | 3.1815 | 3.2065 |
| (0.5, 0.125, −0.125) | 1.4348 | 1.4810 | 1.6074 | 3.1431 | 3.1764 | 3.2333 |
| (0, 0.25, 0.5) | 1.4244 | 1.5241 | 1.5403 | 3.1432 | 3.2018 | 3.2256 |
| (0.25, 0.5, 0.5) | 1.4366 | 1.5011 | 1.5208 | 3.1434 | 3.2252 | 3.2670 |
| (0.25, 0.125, 0.25) | 1.4401 | 1.5259 | 1.5982 | 3.1435 | 3.2121 | 3.2424 |
| (0.25, −0.25, 0) | 1.4227 | 1.4993 | 1.5287 | 3.1440 | 3.2083 | 3.2497 |
| (0.375, 0.125, −0.25) | 1.4723 | 1.4745 | 1.6057 | 3.1441 | 3.1774 | 3.2125 |
| (0.375, 0.125, −0.125) | 1.4623 | 1.4842 | 1.6046 | 3.1442 | 3.1701 | 3.2076 |
| (0, 0, 0.5) | 1.4259 | 1.5588 | 1.6204 | 3.1545 | 3.1622 | 3.2284 |
| (0.5, 0.125, 0) | 1.4272 | 1.4962 | 1.6063 | 3.1443 | 3.1812 | 3.2253 |
| (0.125, −0.125, −0.25) | 1.4799 | 1.5408 | 1.6022 | 3.1445 | 3.1968 | 3.2120 |
| (0.25, 0.125, 0.125) | 1.4534 | 1.5140 | 1.5974 | 3.1447 | 3.1958 | 3.2288 |
| (0.25, −0.125, 0) | 1.4563 | 1.5097 | 1.6053 | 3.1451 | 3.2011 | 3.2276 |
| (0.25, −0.25, −0.25) | 1.4350 | 1.5192 | 1.5327 | 3.1455 | 3.2118 | 3.2397 |
| (0.125, −0.125, 0.125) | 1.4465 | 1.5027 | 1.5997 | 3.1456 | 3.2130 | 3.2359 |
| (0.25, 0.25, 0) | 1.4374 | 1.4935 | 1.5066 | 3.1458 | 3.1788 | 3.2157 |
| (0, 0.5, 0) | 1.4105 | 1.4310 | 1.4369 | 3.1463 | 3.1993 | 3.2660 |
| (0.25, −0.125, −0.125) | 1.4682 | 1.5226 | 1.6053 | 3.1465 | 3.1941 | 3.2166 |
| (0.125, −0.125, 0) | 1.4798 | 1.5134 | 1.6000 | 3.1470 | 3.2097 | 3.2324 |
| (0.375, −0.125, 0) | 1.4327 | 1.5028 | 1.6070 | 3.1471 | 3.1839 | 3.2347 |
| (0.25, 0.125, 0) | 1.4751 | 1.5043 | 1.5971 | 3.1472 | 3.1771 | 3.2066 |
| (0.25, 0.125, −0.25) | 1.4715 | 1.5006 | 1.6013 | 3.1473 | 3.1689 | 3.1967 |
| (0.25, 0.125, −0.125) | 1.4889 | 1.4946 | 1.5988 | 3.1475 | 3.1663 | 3.1962 |
| (0.25, 0.5, 0.25) | 1.4079 | 1.4728 | 1.5022 | 3.1476 | 3.2110 | 3.2649 |
| (0.25, 0.25, 0.25) | 1.4377 | 1.5300 | 1.5409 | 3.1478 | 3.2100 | 3.2525 |
| (0.25, 0.125, 0.375) | 1.4368 | 1.5263 | 1.6010 | 3.1479 | 3.2013 | 3.2409 |
| (0, 0.5, 0.25) | 1.3980 | 1.4576 | 1.4798 | 3.1482 | 3.2242 | 3.2441 |
| (0, 0.125, 0.375) | 1.4419 | 1.5533 | 1.5960 | 3.1483 | 3.1832 | 3.2261 |
| (0, 0.5, 0.5) | 1.4439 | 1.4732 | 1.5167 | 3.1494 | 3.2205 | 3.2279 |
| (0.25, −0.25, 0.25) | 1.4417 | 1.4696 | 1.5369 | 3.1494 | 3.1999 | 3.2460 |
| (0.125, −0.125, −0.125) | 1.4892 | 1.5323 | 1.6001 | 3.1494 | 3.2045 | 3.2109 |
| (0.5, 0.5, 0.25) | 1.4068 | 1.4712 | 1.5077 | 3.1495 | 3.2145 | 3.2218 |
| (0, 0.25, −0.25) | 1.4457 | 1.4753 | 1.5319 | 3.1505 | 3.1910 | 3.2202 |
| (0.125, −0.125, 0.25) | 1.4564 | 1.5130 | 1.5974 | 3.1517 | 3.1988 | 3.2289 |
| (0.25, 0.5, −0.25) | 1.3993 | 1.4523 | 1.4861 | 3.1521 | 3.2077 | 3.2197 |
| (0.5, 0.25, 0) | 1.3895 | 1.4988 | 1.5263 | 3.1522 | 3.1883 | 3.2144 |
| (0, 0.125, 0) | 1.4999 | 1.5158 | 1.5921 | 3.1522 | 3.1974 | 3.2428 |
| (0.125, 0.125, 0) | 1.4966 | 1.5153 | 1.5905 | 3.1526 | 3.1817 | 3.2236 |
| (0, 0.125, 0.25) | 1.4668 | 1.5486 | 1.5978 | 3.1528 | 3.1912 | 3.2228 |
| (0.125, 0.125, −0.125) | 1.4912 | 1.5102 | 1.5941 | 3.1528 | 3.1714 | 3.2027 |
| (0.125, 0.125, 0.125) | 1.4712 | 1.5284 | 1.5937 | 3.1531 | 3.1966 | 3.2419 |
| (0, 0.25, 0) | 1.4564 | 1.4662 | 1.5206 | 3.1532 | 3.2038 | 3.2495 |
| (0, 0.125, −0.125) | 1.4740 | 1.5113 | 1.5951 | 3.1532 | 3.1900 | 3.2199 |
| (0, 0.125, 0.125) | 1.4904 | 1.5360 | 1.5942 | 3.1534 | 3.2020 | 3.2261 |
| (0.125, 0.125, 0.25) | 1.4507 | 1.5432 | 1.5961 | 3.1536 | 3.2003 | 3.2301 |
| (0.25, 0.25, 0.5) | 1.4400 | 1.4932 | 1.5615 | 3.1543 | 3.1876 | 3.2339 |
| (0.25, 0.25, −0.25) | 1.4430 | 1.4589 | 1.5390 | 3.1552 | 3.1652 | 3.2015 |
| (0.125, 0.125, 0.375) | 1.4382 | 1.5459 | 1.5963 | 3.1553 | 3.1822 | 3.2347 |
| (0.125, 0.125, −0.25) | 1.4600 | 1.5202 | 1.5973 | 3.1557 | 3.1627 | 3.1995 |
| (0.5, 0.25, −0.25) | 1.4115 | 1.4598 | 1.5448 | 3.1566 | 3.1887 | 3.2139 |
| (0, 0.125, −0.25) | 1.4524 | 1.5252 | 1.5951 | 3.1569 | 3.1765 | 3.2131 |
| (0, 0.25, 0.25) | 1.4377 | 1.5265 | 1.5402 | 3.1583 | 3.2027 | 3.2383 |
| (0.5, 0.5, 0) | 1.3788 | 1.4035 | 1.4626 | 3.1640 | 3.1973 | 3.2054 |

BoltzTraP2 returned 1.6388 eV for the valence band's top and 3.1259 eV for the conduction band's bottom. Their difference is a gap of 1.487 eV, against 1.425 eV in the run that relaxed the cell, which had rVV10 and other settings, and no Hubbard term. The gap is left as it is, with no hybrid's correction.

A series can swing between its points, so 32 further k-points beside the edges were calculated and kept out of the fit:

| k | V1 calculated | V1 fitted | C1 calculated | C1 fitted |
| --- | --- | --- | --- | --- |
| (0.257, −0.018, −0.011) | 1.6359 | 1.6359 | 3.1448 | 3.1448 |
| (0.211, −0.013, 0.028) | 1.6347 | 1.6349 | 3.1448 | 3.1448 |
| (0.226, 0.048, −0.071) | 1.6287 | 1.6294 | 3.1454 | 3.1454 |
| (0.148, 0.088, 0.057) | 1.6116 | 1.6110 | 3.1502 | 3.1504 |
| (0.257, −0.018, −0.261) | 1.6339 | 1.6340 | 3.1343 | 3.1341 |
| (0.211, −0.013, −0.222) | 1.6333 | 1.6333 | 3.1380 | 3.1380 |
| (0.226, 0.048, −0.321) | 1.6260 | 1.6260 | 3.1414 | 3.1413 |
| (0.148, 0.088, −0.193) | 1.6126 | 1.6132 | 3.1491 | 3.1504 |
| (0.257, −0.268, 0.489) | 1.5442 | 1.5452 | 3.1370 | 3.1372 |
| (0.211, −0.263, −0.472) | 1.5428 | 1.5441 | 3.1367 | 3.1367 |
| (0.226, −0.202, 0.429) | 1.5694 | 1.5677 | 3.1452 | 3.1440 |
| (0.148, −0.162, −0.443) | 1.5861 | 1.5854 | 3.1381 | 3.1384 |
| (−0.493, −0.018, −0.011) | 1.6380 | 1.6381 | 3.1408 | 3.1408 |
| (0.461, −0.013, 0.028) | 1.6383 | 1.6383 | 3.1410 | 3.1410 |
| (0.476, 0.048, −0.071) | 1.6338 | 1.6342 | 3.1405 | 3.1404 |
| (0.398, 0.088, 0.057) | 1.6199 | 1.6201 | 3.1399 | 3.1397 |
| (−0.493, −0.018, 0.239) | 1.6366 | 1.6367 | 3.1306 | 3.1306 |
| (0.461, −0.013, 0.278) | 1.6359 | 1.6361 | 3.1305 | 3.1303 |
| (0.476, 0.048, 0.179) | 1.6322 | 1.6321 | 3.1310 | 3.1310 |
| (0.398, 0.088, 0.307) | 1.6186 | 1.6180 | 3.1304 | 3.1304 |
| (−0.493, −0.018, 0.489) | 1.6343 | 1.6342 | 3.1482 | 3.1480 |
| (0.461, −0.013, −0.472) | 1.6345 | 1.6344 | 3.1463 | 3.1461 |
| (0.476, 0.048, 0.429) | 1.6307 | 1.6305 | 3.1395 | 3.1403 |
| (0.398, 0.088, −0.443) | 1.6204 | 1.6209 | 3.1508 | 3.1482 |
| (−0.493, 0.232, 0.239) | 1.5456 | 1.5459 | 3.1321 | 3.1322 |
| (0.461, 0.237, 0.278) | 1.5478 | 1.5483 | 3.1311 | 3.1308 |
| (0.476, 0.298, 0.179) | 1.5249 | 1.5168 | 3.1393 | 3.1404 |
| (0.398, 0.338, 0.307) | 1.5404 | 1.5242 | 3.1382 | 3.1379 |
| (−0.493, 0.232, 0.489) | 1.5690 | 1.5692 | 3.1370 | 3.1370 |
| (0.461, 0.237, −0.472) | 1.5689 | 1.5693 | 3.1439 | 3.1435 |
| (0.476, 0.298, 0.429) | 1.5494 | 1.5469 | 3.1342 | 3.1339 |
| (0.398, 0.338, −0.443) | 1.5447 | 1.5452 | 3.1483 | 3.1480 |

Over all the bands, weighted by how near each level is to its edge, the root mean square miss is 2.8 meV. The series overshoots the calculated edges by 2 meV at most.

### Valleys and band edges

A valley is a minimum of a band's distance from the gap. Minima with a barrier of under 15 meV between them count as one valley, which is placed at a point of symmetry if it holds one, and its depth is that of its lowest point. These lie within 0.3 eV of their edge. Copies are those that symmetry makes, less any that are joined in that way, and more copies or bands hold more carriers at the same energy. Each band here holds one electron to a cell, since the two spins are counted apart.

| Carriers | k | Depth (eV) | Copies | Bands |
| --- | --- | --- | --- | --- |
| holes | (0.5, 0, 0) | 0.000 | 1 | 1 |
| holes | (0, 0, 0.5) | 0.080 | 1 | 1 |
| holes | (0, 0, 0) | 0.119 | 1 | 1 |
| holes | (0, 0, 0) | 0.168 | 1 | 1 |
| holes | (0.5, 0, 0.5) | 0.184 | 1 | 1 |
| holes | (0.5, 0.5, 0.5) | 0.230 | 1 | 1 |
| holes | (0, 0, 0) | 0.256 | 1 | 1 |
| holes | (0.083, −0.25, −0.472) | 0.264 | 2 | 1 |
| holes | (0.5, 0, 0.5) | 0.270 | 1 | 1 |
| holes | (0.5, 0, 0.5) | 0.299 | 1 | 1 |
| electrons | (0.5, 0.5, 0.5) | 0.000 | 1 | 1 |
| electrons | (0.5, 0.5, 0) | 0.068 | 1 | 1 |
| electrons | (0, 0.5, 0) | 0.170 | 1 | 1 |
| electrons | (0, 0.5, 0) | 0.202 | 1 | 1 |
| electrons | (0.5, 0.5, 0.5) | 0.226 | 1 | 1 |
| electrons | (0, 0.5, 0) | 0.264 | 1 | 1 |
| electrons | (0.5, 0.5, 0) | 0.276 | 1 | 1 |

The highest valence band is 0.20 eV wide among the calculated points, and the lowest conduction band 0.04 eV.

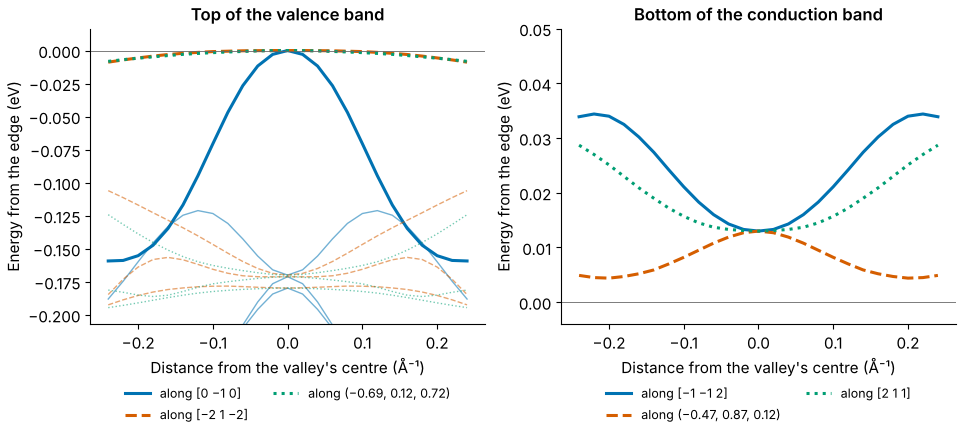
The interpolated bands of Lu2Cr3I12F3 (S3) near each edge, in r²SCAN+U, along the three principal axes of that side's conductivity. Thick lines are the band at the edge, and thin ones any of the next three that come into view. The two panels have their own scales.

The band at the holes' edge, in eV from that edge, through k = (0.5, 0, 0):

| Distance (Å⁻¹) | Along [0 −1 0] | Along [−2 1 −2] | Along (−0.69, 0.12, 0.72) |
| --- | --- | --- | --- |
| −0.24 | −0.1592 | −0.0088 | −0.0082 |
| −0.22 | −0.1588 | −0.0071 | −0.0069 |
| −0.20 | −0.1552 | −0.0056 | −0.0058 |
| −0.18 | −0.1473 | −0.0042 | −0.0048 |
| −0.16 | −0.1346 | −0.0030 | −0.0038 |
| −0.14 | −0.1168 | −0.0021 | −0.0029 |
| −0.12 | −0.0947 | −0.0014 | −0.0022 |
| −0.10 | −0.0705 | −0.0008 | −0.0016 |
| −0.08 | −0.0468 | −0.0005 | −0.0011 |
| −0.06 | −0.0266 | −0.0002 | −0.0007 |
| −0.04 | −0.0117 | −0.0001 | −0.0003 |
| −0.02 | −0.0029 | 0.0000 | −0.0001 |
| 0.00 | 0.0000 | 0.0000 | 0.0000 |
| 0.02 | −0.0029 | 0.0000 | −0.0001 |
| 0.04 | −0.0117 | −0.0001 | −0.0003 |
| 0.06 | −0.0266 | −0.0002 | −0.0007 |
| 0.08 | −0.0468 | −0.0005 | −0.0011 |
| 0.10 | −0.0705 | −0.0008 | −0.0016 |
| 0.12 | −0.0947 | −0.0014 | −0.0022 |
| 0.14 | −0.1168 | −0.0021 | −0.0029 |
| 0.16 | −0.1346 | −0.0030 | −0.0038 |
| 0.18 | −0.1473 | −0.0042 | −0.0048 |
| 0.20 | −0.1552 | −0.0056 | −0.0058 |
| 0.22 | −0.1588 | −0.0071 | −0.0069 |
| 0.24 | −0.1592 | −0.0088 | −0.0082 |

Its rise is its mean move away from the gap at ±0.04 Å⁻¹, and a parabola has m/mₑ = 3.81 eV Å² × k² over that rise. These masses are the fitted series' at this one point, and the next section's average over all the warm carriers. A rise that is smaller than the fit's miss of 2.8 meV gives only a rough one.

| Along | Rise (meV) | Mass (mₑ) |
| --- | --- | --- |
| [0 −1 0] | 11.70 | 0.52 |
| [−2 1 −2] | 0.10 | flat |
| (−0.69, 0.12, 0.72) | 0.30 | 20 |

The band at the electrons' edge, in eV from that edge, through k = (0.5, 0.5, 0.5):

| Distance (Å⁻¹) | Along [−1 −1 2] | Along (−0.47, 0.87, 0.12) | Along [2 1 1] |
| --- | --- | --- | --- |
| −0.24 | 0.0339 | 0.0049 | 0.0287 |
| −0.22 | 0.0344 | 0.0045 | 0.0270 |
| −0.20 | 0.0340 | 0.0044 | 0.0251 |
| −0.18 | 0.0325 | 0.0047 | 0.0230 |
| −0.16 | 0.0302 | 0.0052 | 0.0209 |
| −0.14 | 0.0274 | 0.0059 | 0.0190 |
| −0.12 | 0.0242 | 0.0070 | 0.0172 |
| −0.10 | 0.0211 | 0.0082 | 0.0157 |
| −0.08 | 0.0183 | 0.0095 | 0.0145 |
| −0.06 | 0.0160 | 0.0108 | 0.0137 |
| −0.04 | 0.0143 | 0.0119 | 0.0133 |
| −0.02 | 0.0133 | 0.0127 | 0.0131 |
| 0.00 | 0.0130 | 0.0130 | 0.0130 |
| 0.02 | 0.0133 | 0.0127 | 0.0131 |
| 0.04 | 0.0143 | 0.0119 | 0.0133 |
| 0.06 | 0.0160 | 0.0108 | 0.0137 |
| 0.08 | 0.0183 | 0.0095 | 0.0145 |
| 0.10 | 0.0211 | 0.0082 | 0.0157 |
| 0.12 | 0.0242 | 0.0070 | 0.0172 |
| 0.14 | 0.0274 | 0.0059 | 0.0190 |
| 0.16 | 0.0302 | 0.0052 | 0.0209 |
| 0.18 | 0.0325 | 0.0047 | 0.0230 |
| 0.20 | 0.0340 | 0.0044 | 0.0251 |
| 0.22 | 0.0344 | 0.0045 | 0.0270 |
| 0.24 | 0.0339 | 0.0049 | 0.0287 |

Its rises and masses are found in the same way. A rise that is smaller than the fit's miss gives only a rough mass.

| Along | Rise (meV) | Mass (mₑ) |
| --- | --- | --- |
| [−1 −1 2] | 1.30 | 4.7 |
| (−0.47, 0.87, 0.12) | −1.10 | bends towards the gap |
| [2 1 1] | 0.30 | 20 |

### Effective masses

The mass that counts for conduction averages over every valley and band that the carriers occupy. With one time τ between collisions, σ = ne²τ/m, so the calculated σ/τ and n give the tensor 1/m without any knowledge of τ.

For holes at 300 K, BoltzTraP2 returned these densities and conductivities, with σ/τ in 10¹⁶ S/(m s):

| Fermi level into the band (eV) | Holes per cm³ | xx | xy | xz | yy | yz | zz |
| --- | --- | --- | --- | --- | --- | --- | --- |
| −0.240 | 1.15×10¹⁶ | 0.0022 | 0.0085 | 0.0002 | 0.0460 | 0.0003 | 0.0006 |
| −0.220 | 2.49×10¹⁶ | 0.0048 | 0.0185 | 0.0004 | 0.0996 | 0.0006 | 0.0013 |
| −0.200 | 5.39×10¹⁶ | 0.0103 | 0.0401 | 0.0009 | 0.2159 | 0.0013 | 0.0028 |
| −0.180 | 1.17×10¹⁷ | 0.0224 | 0.0868 | 0.0019 | 0.4679 | 0.0027 | 0.0060 |
| −0.160 | 2.53×10¹⁷ | 0.0486 | 0.1881 | 0.0040 | 1.0136 | 0.0059 | 0.0131 |
| −0.140 | 5.48×10¹⁷ | 0.1051 | 0.4071 | 0.0087 | 2.1938 | 0.0128 | 0.0283 |
| −0.120 | 1.18×10¹⁸ | 0.2272 | 0.8795 | 0.0189 | 4.7398 | 0.0277 | 0.0613 |
| −0.100 | 2.55×10¹⁸ | 0.4892 | 1.8932 | 0.0407 | 10.2020 | 0.0598 | 0.1325 |
| −0.080 | 5.46×10¹⁸ | 1.0454 | 4.0432 | 0.0876 | 21.7838 | 0.1280 | 0.2858 |
| −0.060 | 1.15×10¹⁹ | 2.1993 | 8.4936 | 0.1868 | 45.7445 | 0.2706 | 0.6131 |
| −0.040 | 2.37×10¹⁹ | 4.4859 | 17.2650 | 0.3920 | 92.9221 | 0.5580 | 1.3018 |
| −0.020 | 4.64×10¹⁹ | 8.6570 | 33.0357 | 0.8011 | 177.5990 | 1.1031 | 2.7207 |
| 0.000 | 8.42×10¹⁹ | 15.3581 | 57.3686 | 1.5843 | 307.9500 | 2.0563 | 5.5777 |

Between those rows, the 1.0×10¹⁷ holes per cm³ of a net doping of 10¹⁷ have this σ/τ, in the same unit:

```
    0.0192     0.0744     0.0016
    0.0744     0.4008     0.0023
    0.0016     0.0023     0.0052
```

Dividing by ne²/mₑ = 0.2818, also in that unit, gives 1/m in 1/mₑ:

```
    0.068     0.264     0.006
    0.264     1.422     0.008
    0.006     0.008     0.018
```

Its principal masses are 0.68 along [0 1 0], over 30 along [2 −1 2] and over 30 along (−0.68, 0.12, 0.72). The conductivity mass of grains side by side is their harmonic mean, 1.99 mₑ. The Fermi level lies 0.184 eV from the edge, inside the gap, where one parabolic band of free electrons would hold 2.03×10¹⁶ per cm³. The density-of-states mass is therefore (1.00×10¹⁷/2.03×10¹⁶)^(2/3) = 2.89 mₑ.

With four different tenths of the k-points left out of the fit, though never the two at the edges, the conductivity mass is 2.010, 2.033, 1.987 and 1.999. Its largest change, 0.045 mₑ, is taken as the error from the sampling.

For electrons at 300 K, BoltzTraP2 returned these densities and conductivities, with σ/τ in 10¹⁶ S/(m s):

| Fermi level into the band (eV) | Electrons per cm³ | xx | xy | xz | yy | yz | zz |
| --- | --- | --- | --- | --- | --- | --- | --- |
| −0.267 | 1.28×10¹⁶ | 0.0011 | −0.0002 | −0.0003 | 0.0015 | −0.0002 | 0.0017 |
| −0.247 | 2.78×10¹⁶ | 0.0024 | −0.0005 | −0.0007 | 0.0033 | −0.0004 | 0.0038 |
| −0.227 | 6.03×10¹⁶ | 0.0053 | −0.0011 | −0.0016 | 0.0072 | −0.0009 | 0.0082 |
| −0.207 | 1.31×10¹⁷ | 0.0115 | −0.0023 | −0.0034 | 0.0157 | −0.0020 | 0.0177 |
| −0.187 | 2.83×10¹⁷ | 0.0249 | −0.0051 | −0.0073 | 0.0340 | −0.0043 | 0.0385 |
| −0.167 | 6.14×10¹⁷ | 0.0540 | −0.0110 | −0.0159 | 0.0737 | −0.0092 | 0.0833 |
| −0.147 | 1.33×10¹⁸ | 0.1168 | −0.0238 | −0.0344 | 0.1595 | −0.0200 | 0.1804 |
| −0.127 | 2.88×10¹⁸ | 0.2526 | −0.0515 | −0.0744 | 0.3451 | −0.0430 | 0.3899 |
| −0.107 | 6.21×10¹⁸ | 0.5448 | −0.1114 | −0.1606 | 0.7444 | −0.0923 | 0.8399 |
| −0.087 | 1.34×10¹⁹ | 1.1677 | −0.2401 | −0.3445 | 1.5971 | −0.1956 | 1.7971 |
| −0.067 | 2.85×10¹⁹ | 2.4715 | −0.5143 | −0.7303 | 3.3878 | −0.4039 | 3.7899 |
| −0.047 | 5.95×10¹⁹ | 5.1007 | −1.0877 | −1.5120 | 7.0229 | −0.7896 | 7.7648 |

Between those rows, the 1.0×10¹⁷ electrons per cm³ of a net doping of 10¹⁷ have this σ/τ, in the same unit:

```
    0.008797    -0.001790    -0.002591
   -0.001790     0.012010    -0.001505
   -0.002591    -0.001505     0.013584
```

Dividing by ne²/mₑ = 0.2818, also in that unit, gives 1/m in 1/mₑ:

```
    0.03122    -0.00635    -0.00920
   -0.00635     0.04262    -0.00534
   -0.00920    -0.00534     0.04820
```

Its principal masses are 19 along [−1 −1 2], 22 along (−0.47, 0.87, 0.12) and over 30 along [2 1 1]. The conductivity mass of grains side by side is their harmonic mean, 24.6 mₑ. The Fermi level lies 0.214 eV from the edge, inside the gap, where one parabolic band of free electrons would hold 6.37×10¹⁵ per cm³. The density-of-states mass is therefore (1.00×10¹⁷/6.37×10¹⁵)^(2/3) = 6.27 mₑ.

With four different tenths of the k-points left out of the fit, though never the two at the edges, the conductivity mass is 25.94, 25.89, 24.72 and 25.01. Its largest change, 1.4 mₑ, is taken as the error from the sampling. BoltzTraP2's four fits and sums, for both carriers, took 17 s on 4 CPUs (AMD EPYC).

Hotter carriers reach further from the edge, where a band is no longer a parabola and other valleys begin:

| Carriers | T (K) | Lightest | Middle | Heaviest | Conductivity mass | Density-of-states mass |
| --- | --- | --- | --- | --- | --- | --- |
| holes | 300 | 0.679 | over 30 | over 30 | 1.99 | 2.89 |
| holes | 600 | 1.25 | 18.0 | over 30 | 3.41 | 2.61 |
| holes | 900 | 2.22 | 17.1 | over 30 | 5.59 | 2.74 |
| electrons | 300 | 18.9 | 22.1 | over 30 | 24.6 | 6.27 |
| electrons | 600 | 23.6 | 28.4 | over 30 | over 30 | 5.05 |
| electrons | 900 | 28.2 | over 30 | over 30 | over 30 | 4.47 |

### The undoped crystal

A band holds carriers as N = 2(m kT/2πħ²)^(3/2) levels at its edge would, with m the density-of-states mass above. Heat then excites nᵢ = √(N_c N_v) exp(−E_g/2kT) of each kind. The gap is 1.487 eV, as these bands have it, and is kept at its value for atoms at rest.

| T (K) | N_c (per cm³) | N_v (per cm³) | E_g/2kT | nᵢ (per cm³) | Fermi level above the valence top (eV) |
| --- | --- | --- | --- | --- | --- |
| 300 | 3.94×10²⁰ | 1.23×10²⁰ | 28.76 | 7.12×10⁷ | 0.729 |
| 600 | 8.07×10²⁰ | 2.99×10²⁰ | 14.38 | 2.79×10¹⁴ | 0.718 |
| 900 | 1.23×10²¹ | 5.91×10²⁰ | 9.59 | 5.85×10¹⁶ | 0.715 |

### Limits

A mass's error bar is its largest change when a tenth of the k-points is left out of the fit. That covers the sampling alone, and not the functional or the model. Along [2 −1 2] and (−0.68, 0.12, 0.72) the holes' mass is over 3, so their motion that way would be by hopping, and band transport's values along it aren't to be believed. Spin–orbit coupling is left out of S3, though heavy elements make up much of a band edge in the run that relaxed the cell, so that side's mass is uncertain. Any open shell's filling is the one in which the run settled, and wasn't compared with others. No Boltzmann mobility is given. Moments that heat has disordered would scatter the carriers and change their bands, which this calculation leaves out. Whether the crystal can be doped is a question for its defects.

## Thermoelectric transport in Lu2Cr3I12F3 (S3)

The bands are VASP's, in r²SCAN, with a Hubbard U where the polymorph has one.

The values are those of state S3, which stands for the polymorph. The bands, and any rates of scattering, are those of the calculation of the carriers.

### From the bands alone

The Seebeck coefficient S is the mean entropy that a carrier takes with it, over its charge. It depends on how the time between collisions changes with energy, and not on its size, so with few carriers, all of one kind, the bands nearly settle it. Rigid bands are filled to each doping. Two simple models show how much it hangs on the scattering: one time for all carriers, and a rate in proportion to the density of states, as sound waves give. σ/τ is the conductivity for each second of that one time. A mean S is tr(σS)/tr σ, in which each direction counts by its conductivity, so off-diagonal terms can put it outside the three entries shown. The second model's rate can turn the sign of S, which is that model's doing and no prediction. Where heat excites about as many carriers as the doping gives, electrons and holes cancel in S, which then hangs on the gap and on the ratio of their times.

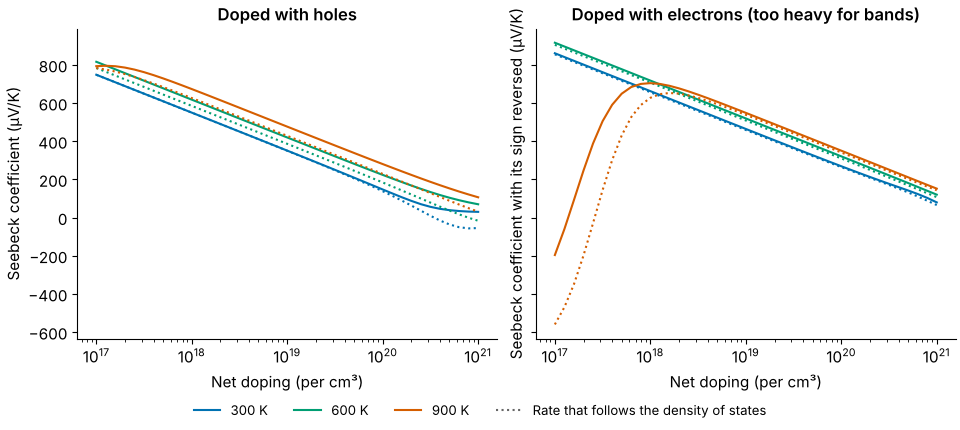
The Seebeck coefficient of Lu2Cr3I12F3 (S3) from its bands alone, for grains side by side. Solid lines give every carrier the same time between collisions, and dotted ones a rate of scattering in proportion to the density of states. Where the carriers are too heavy for bands, the values are only formal.

With holes, BoltzTraP2's sums give the following, with S in μV/K:

| T (K) | Net doping per cm³ | Fermi level into the band (eV) | S xx | S yy | S zz | Mean S | Mean S in the second model | σ/τ (S/(m s)) |
| --- | --- | --- | --- | --- | --- | --- | --- | --- |
| 300 | 10¹⁷ | −0.184 | +830 | +743 | +973 | +748 | +748 | 1.42×10¹⁵ |
| 300 | 3×10¹⁷ | −0.156 | +736 | +649 | +878 | +653 | +653 | 4.25×10¹⁵ |
| 300 | 10¹⁸ | −0.124 | +632 | +545 | +774 | +550 | +549 | 1.42×10¹⁶ |
| 300 | 3×10¹⁸ | −0.096 | +538 | +450 | +680 | +455 | +454 | 4.24×10¹⁶ |
| 300 | 10¹⁹ | −0.064 | +437 | +346 | +577 | +350 | +350 | 1.41×10¹⁷ |
| 300 | 3×10¹⁹ | −0.033 | +350 | +250 | +484 | +254 | +252 | 4.14×10¹⁷ |
| 300 | 10²⁰ | +0.007 | +271 | +142 | +378 | +147 | +138 | 1.28×10¹⁸ |
| 300 | 3×10²⁰ | +0.060 | +197 | +46 | +244 | +59 | +15 | 2.79×10¹⁸ |
| 300 | 10²¹ | +0.141 | +77 | +10 | +82 | +30 | −55 | 4.17×10¹⁸ |
| 600 | 10¹⁷ | −0.414 | +944 | +805 | +965 | +816 | +783 | 8.27×10¹⁴ |
| 600 | 3×10¹⁷ | −0.357 | +849 | +711 | +870 | +721 | +689 | 2.48×10¹⁵ |
| 600 | 10¹⁸ | −0.295 | +745 | +607 | +766 | +618 | +585 | 8.26×10¹⁵ |
| 600 | 3×10¹⁸ | −0.238 | +651 | +512 | +671 | +523 | +490 | 2.47×10¹⁶ |
| 600 | 10¹⁹ | −0.175 | +547 | +409 | +567 | +419 | +386 | 8.18×10¹⁶ |
| 600 | 3×10¹⁹ | −0.117 | +453 | +314 | +471 | +325 | +290 | 2.41×10¹⁷ |
| 600 | 10²⁰ | −0.050 | +349 | +211 | +362 | +223 | +184 | 7.48×10¹⁷ |
| 600 | 3×10²⁰ | +0.020 | +254 | +121 | +256 | +137 | +83 | 1.84×10¹⁸ |
| 600 | 10²¹ | +0.115 | +154 | +49 | +133 | +69 | −17 | 3.67×10¹⁸ |
| 900 | 10¹⁷ | −0.655 | +697 | +789 | +724 | +793 | +783 | 6.60×10¹⁴ |
| 900 | 3×10¹⁷ | −0.586 | +833 | +751 | +828 | +765 | +724 | 1.57×10¹⁵ |
| 900 | 10¹⁸ | −0.495 | +778 | +658 | +765 | +673 | +626 | 5.05×10¹⁵ |
| 900 | 3×10¹⁸ | −0.410 | +688 | +565 | +674 | +580 | +532 | 1.51×10¹⁶ |
| 900 | 10¹⁹ | −0.316 | +585 | +461 | +571 | +476 | +428 | 5.00×10¹⁶ |
| 900 | 3×10¹⁹ | −0.230 | +490 | +367 | +475 | +382 | +333 | 1.48×10¹⁷ |
| 900 | 10²⁰ | −0.133 | +386 | +264 | +370 | +280 | +229 | 4.72×10¹⁷ |
| 900 | 3×10²⁰ | −0.040 | +292 | +174 | +271 | +191 | +132 | 1.25×10¹⁸ |
| 900 | 10²¹ | +0.078 | +189 | +86 | +159 | +106 | +31 | 2.97×10¹⁸ |

With four different tenths of the k-points left out of the fit, the mean S at 300 K and 10¹⁹ holes per cm³ is +350.2, +350.0, +349.9 and +350.5.

With electrons, which are too heavy for band transport, so that these are formal values, BoltzTraP2's sums give the following, with S in μV/K:

| T (K) | Net doping per cm³ | Fermi level into the band (eV) | S xx | S yy | S zz | Mean S | Mean S in the second model | σ/τ (S/(m s)) |
| --- | --- | --- | --- | --- | --- | --- | --- | --- |
| 300 | 10¹⁷ | −0.214 | −859 | −871 | −853 | −861 | −855 | 1.15×10¹⁴ |
| 300 | 3×10¹⁷ | −0.186 | −764 | −776 | −758 | −766 | −760 | 3.44×10¹⁴ |
| 300 | 10¹⁸ | −0.154 | −660 | −672 | −654 | −662 | −657 | 1.15×10¹⁵ |
| 300 | 3×10¹⁸ | −0.126 | −566 | −578 | −560 | −568 | −562 | 3.43×10¹⁵ |
| 300 | 10¹⁹ | −0.095 | −462 | −474 | −456 | −464 | −459 | 1.14×10¹⁶ |
| 300 | 3×10¹⁹ | −0.066 | −368 | −380 | −363 | −370 | −365 | 3.39×10¹⁶ |
| 300 | 10²⁰ | −0.032 | −266 | −277 | −263 | −269 | −264 | 1.09×10¹⁷ |
| 300 | 3×10²⁰ | +0.002 | −177 | −184 | −178 | −181 | −175 | 3.06×10¹⁷ |
| 300 | 10²¹ | +0.062 | −81 | −66 | −85 | −79 | −65 | 9.64×10¹⁷ |
| 600 | 10¹⁷ | −0.465 | −915 | −923 | −909 | −916 | −905 | 9.02×10¹³ |
| 600 | 3×10¹⁷ | −0.408 | −820 | −829 | −815 | −821 | −811 | 2.70×10¹⁴ |
| 600 | 10¹⁸ | −0.346 | −717 | −725 | −711 | −718 | −707 | 9.01×10¹⁴ |
| 600 | 3×10¹⁸ | −0.289 | −622 | −630 | −616 | −623 | −612 | 2.70×10¹⁵ |
| 600 | 10¹⁹ | −0.227 | −518 | −527 | −512 | −519 | −508 | 9.00×10¹⁵ |
| 600 | 3×10¹⁹ | −0.169 | −424 | −432 | −418 | −424 | −414 | 2.69×10¹⁶ |
| 600 | 10²⁰ | −0.105 | −320 | −328 | −314 | −321 | −310 | 8.87×10¹⁶ |
| 600 | 3×10²⁰ | −0.041 | −225 | −234 | −219 | −226 | −214 | 2.58×10¹⁷ |
| 600 | 10²¹ | +0.046 | −119 | −135 | −109 | −120 | −107 | 7.69×10¹⁷ |
| 900 | 10¹⁷ | −0.712 | −319 | +441 | −310 | +197 | +560 | 2.32×10¹⁴ |
| 900 | 3×10¹⁷ | −0.642 | −664 | −219 | −690 | −480 | −105 | 2.90×10¹⁴ |
| 900 | 10¹⁸ | −0.552 | −719 | −676 | −716 | −704 | −627 | 7.71×10¹⁴ |
| 900 | 3×10¹⁸ | −0.467 | −644 | −665 | −635 | −648 | −630 | 2.26×10¹⁵ |
| 900 | 10¹⁹ | −0.373 | −543 | −572 | −532 | −548 | −538 | 7.51×10¹⁵ |
| 900 | 3×10¹⁹ | −0.287 | −448 | −478 | −438 | −454 | −445 | 2.25×10¹⁶ |
| 900 | 10²⁰ | −0.192 | −344 | −375 | −333 | −350 | −341 | 7.42×10¹⁶ |
| 900 | 3×10²⁰ | −0.100 | −248 | −282 | −237 | −255 | −246 | 2.17×10¹⁷ |
| 900 | 10²¹ | +0.016 | −141 | −185 | −128 | −151 | −143 | 6.55×10¹⁷ |

With four different tenths of the k-points left out of the fit, the mean S at 300 K and 10¹⁹ electrons per cm³ is −465.7, −466.5, −462.4 and −464.4.

### Limits

The error bar on a Seebeck coefficient from the bands alone is its largest change when a tenth of the k-points is left out of the fit. That covers the sampling alone, and not the functional or the model. Along [2 −1 2] and (−0.68, 0.12, 0.72) the holes' mass is over 3, so their motion that way would be by hopping, and band transport's values along it aren't to be believed. Spin–orbit coupling is left out of S3, though heavy elements make up much of a band edge in the run that relaxed the cell, so that side's mass is uncertain. U − J is 2 eV on Cr d, as fixed by matching HSE06's moment in this compound. The moments were started parallel, as in the lowest of the calculated orders that fit this cell, and the cell ended with 18.0 μB. That state is kept at every temperature. That parts the two spins' edges by 168 meV for holes and over 1.2 eV for electrons. Once heat disorders the moments both spins would count alike, which can double a band's effective density of states and add up to (k/e) ln 2 to the size of its Seebeck coefficient. Any open shell's filling is the one in which the run settled, and wasn't compared with others. No power factor is given. Moments that heat has disordered would scatter the carriers and change their bands, which this calculation leaves out. The electrons are so heavy that they may hop, and the Seebeck coefficient of a band then doesn't apply. The bands are taken as rigid, and as they are at 0 K. Whether the crystal can be doped so far, or survives these temperatures, isn't decided here.
